# Simulated properties of Cs2SrRhCl7, polymorph F1

The nominal charges in Cs2SrRhCl7 are Cs +1, Sr +2, Rh +3 and Cl -1. A structure search gave the polymorphs and their orderings their names. “The learned potential” is the interatomic potential of that search. Our DFT code, like VASP, is a plane-wave DFT code. These logs supplement a report on the compound, whose other calculations supply the inputs that aren't derived here.

F1-1, one ordering of polymorph F1, as relaxed in r²SCAN+rVV10 with no U, in fractional coordinates:
Pmc21; a 7.275, b 13.979, c 12.873, α 90.0, β 90.0, γ 90.0
Cs 2a 0.000 0.220 0.095
Cs 2b 0.500 0.210 0.811
Cs 2a 0.000 0.435 0.709
Cs 2b 0.500 0.858 0.852
Sr 2a 0.000 0.883 0.069
Sr 2b 0.500 0.409 0.470
Rh 2a 0.000 0.972 0.331
Rh 2b 0.500 0.392 0.153
Cl 2b 0.500 0.232 0.098
Cl 2a 0.000 0.803 0.309
Cl 4c 0.726 0.640 0.780
Cl 4c 0.761 0.015 0.708
Cl 4c 0.743 0.729 0.058
Cl 2a 0.000 0.861 0.846
Cl 2b 0.500 0.447 0.709
Cl 4c 0.270 0.573 0.527
Cl 4c 0.771 0.962 0.459
Cs has 9 to 12 Cl at 3.42–4.00 Å; Sr has 7 or 8 Cl at 2.85–3.29 Å; Rh has 6 Cl at 2.34–2.39 Å.
By those neighbours, the Cs polyhedra share corners, edges and faces with one another and form a three-dimensional network; the Sr polyhedra share corners with one another and form chains; no two Rh share an anion. All the bonds between cations and anions together form a three-dimensional network.

A calculation below may use another cell or other axes, or relax the structure again.

## Magnetism of Cs2SrRhCl7, polymorph F1

These runs look for the magnetic ground state. They fix a Hubbard U, try several fillings of the open shells, and go on to compare spin orders where there are any to compare.

Starting structure, polymorph F1 (state F1-1), as r²SCAN+rVV10 relaxed it
atoms  volume (Å³ an atom)
44     29.754

Our DFT code, linear response in r²SCAN+U, polymorph F1, in a first state, with U in = Rh 4.0 eV, cell repeated 1×1×1
Crystal: 44 atoms, lattice volume = 1309.195 Å³
Rh (atom 32 and its equivalents): n₀ = 7.8033, χ₀ = -0.2815 eV⁻¹, χ = -0.1322 eV⁻¹, U = 4.011 eV
Rh (atom 33 and its equivalents): n₀ = 7.5696, χ₀ = -0.2647 eV⁻¹, χ = -0.1369 eV⁻¹, U = 3.526 eV

U by element, polymorph F1. The U used comes from the state before the last search, as the mean over that element's sites, and the last column is how far it moves when recalculated in that search's lowest state
element  U used (eV)  from             change (eV)
Rh       3.77         linear response  no usable value

Occupation-matrix control in r²SCAN+U, polymorph F1, Rh with 6 electrons: 9 of 9 starts converged (the shell has 5 high-spin fillings), and the lowest 9 are listed
start                         above lowest (eV an ion)  gap (eV)  moments (μB)
↑ xz yz xy, ↓ xz yz xy        0.0000                    2.79      Rh |m| 0.00 to 0.00
↑ xz yz x2-y2 xy, ↓ xz yz     0.7571                    0.65      Rh |m| 0.00 to 1.44
↑ xz yz x2-y2, ↓ xz yz x2-y2  0.7571                    0.65      Rh |m| 0.00 to 1.44
↑ xz yz x2-y2 xy, ↓ xz xy     0.7580                    0.57      Cl |m| 0.00 to 0.13 Rh |m| 0.00 to 1.43
↑ z2 xz yz x2-y2 xy, ↓ xz     0.7835                    0.46      Rh |m| 0.01 to 1.45
↑ z2 xz yz x2-y2 xy, ↓ yz     0.7835                    0.45      Rh |m| 0.01 to 1.45
↑ z2 xz yz x2-y2 xy, ↓ x2-y2  0.8297                    0.05      Rh |m| 0.01 to 1.47
↑ z2 xz yz x2-y2 xy, ↓ z2     1.5392                    0.45      Rh |m| 1.45 to 1.45
↑ z2 xz yz x2-y2 xy, ↓ xy     1.5401                    0.44      Cl |m| 0.00 to 0.13 Rh |m| 1.44 to 1.45

Our DFT code, U-ramping in r²SCAN+U, polymorph F1 (some columns)
ramp step   1: up U = 0.0000 eV  F+E_penalty+E_count = -115794.18864604 eV  (n_scf = 23, accepted)
ramp step   2: up U = 0.2500 eV  F+E_penalty+E_count = -115793.66424628 eV  (n_scf = 8, accepted)
ramp step   3: up U = 0.5000 eV  F+E_penalty+E_count = -115793.14043784 eV  (n_scf = 8, accepted)
ramp step   4: up U = 1.0000 eV  F+E_penalty+E_count = -115792.09453825 eV  (n_scf = 8, accepted)
ramp step   5: up U = 1.5000 eV  F+E_penalty+E_count = -115791.05084247 eV  (n_scf = 8, accepted)
ramp step   6: up U = 2.2500 eV  F+E_penalty+E_count = -115789.48923175 eV  (n_scf = 9, accepted)
ramp step   7: up U = 3.0000 eV  F+E_penalty+E_count = -115787.93210673 eV  (n_scf = 9, accepted)
ramp step   8: up U = 3.7500 eV  F+E_penalty+E_count = -115786.37924682 eV  (n_scf = 9, accepted)
ramp step   9: up U = 3.7700 eV  F+E_penalty+E_count = -115786.33789386 eV  (n_scf = 5, accepted)

The routes to the ground state at that U, polymorph F1. Each is named for its start, which the run is free to leave. The fillings tried have the nominal charge's count of electrons, or one within an electron of it. Where none of them beat the state that the search began with, an element's lowest filling is that state's
route                          E (eV)         gap (eV)  moments (μB)
lowest of all                  -115786.33789  2.786     Rh +0.00,-0.00,-0.00,+0.00
each element's lowest filling  -115786.33789  2.786     Rh -0.00,-0.00,-0.00,-0.00
Our code's search              -115786.33789  2.786     Rh +0.00,+0.00,+0.00,+0.00
U-ramping                      -115786.33789  2.786     Rh -0.00,-0.00,-0.00,-0.00

### Limits

An order is the lowest only among the collinear ones that were tried, and on the one state of the open shells that they started from. Any temperature is for classical spins with fitted couplings. For an open f shell that isn't half filled, those leave out the shell's large anisotropy, and the temperature is no prediction.

## Charges and bonding of Cs2SrRhCl7 in polymorph F1

Values are for ordering F1-1 (Pmc21) alone. It stands for 100% of this polymorph's weight at 300 K, which includes any orderings that have no DFT of their own.

Bader's analysis divides space at the surfaces across which the electron density has no gradient, so that each nucleus has a basin. The basins were found in the density of all electrons, rebuilt from the projector-augmented waves, with the weights of Yu and Trinkle in critic2. The smooth valence density was then added up in them, since a grid can't resolve the cusps at the nuclei.

The cell has 44 atoms, and these vectors in Å, which fix the axes x, y and z and all fractional coordinates: a₁ = (-7.2749, 0.0000, 0.0000); a₂ = (0.0000, 0.0000, -12.8733); a₃ = (0.0000, -13.9794, 0.0000). The density is that of r²SCAN+rVV10 in VASP at 600 eV, on a 3×2×2 mesh of k-points, and is tabulated on a grid of 108×192×200 points.

```
       N       E                     dE             d eps       ncg     rms          rms(c)
DAV:   1    -0.629744901190E+03   -0.62974E+03   -0.10250E+01  4560   0.969E+00    0.186E+01
DAV:   2    -0.629740967644E+03    0.39335E-02   -0.61142E-01  6195   0.351E+00    0.102E+01
DAV:   3    -0.629738835217E+03    0.21324E-02   -0.21548E-01  5490   0.205E+00    0.115E+00
DAV:   4    -0.629730638783E+03    0.81964E-02   -0.69608E-02  5580   0.147E+00    0.548E-01
DAV:   5    -0.629729729870E+03    0.90891E-03   -0.88131E-03  5760   0.393E-01    0.411E-01
DAV:   6    -0.629729692205E+03    0.37665E-04   -0.19282E-03  6300   0.106E-01    0.309E-01
DAV:   7    -0.629729654355E+03    0.37849E-04   -0.10813E-04  5355   0.514E-02    0.114E-01
DAV:   8    -0.629729637918E+03    0.16438E-04   -0.19333E-04  5370   0.442E-02    0.321E-02
DAV:   9    -0.629729640128E+03   -0.22109E-05   -0.83202E-05  4770   0.240E-02
   1 F= -.62972964E+03 E0= -.62972964E+03  d E =-.213908E-51
```

This is critic2's table, with the atoms in order of atomic number. Volumes are in bohr³, each of 0.14818 Å³. The last column has the valence electrons in each basin, and the columns cp, ncp and mult, which label the sites, aren't used. Nor are Pop and Lap, the sums of the whole density and its Laplacian, which the cusps spoil.

```
* Integrated atomic properties
# Integrable properties 1 to 4
# Id   cp   ncp   Name  Z   mult     Volume            Pop             Lap          electrons
  1    1    1      Cl   17  --   2.10701727E+02  1.74427598E+01 -3.54453153E+00  7.55553240E+00
  2    2    2      Cl   17  --   2.17076346E+02  1.72954776E+01 -1.95014617E+00  7.62033607E+00
  3    3    2      Cl   17  --   2.17076346E+02  1.72954776E+01 -1.95014617E+00  7.62033607E+00
  4    4    1      Cl   17  --   2.10701727E+02  1.74427598E+01 -3.54453153E+00  7.55553240E+00
  5    5    3      Cl   17  --   2.08904729E+02  1.74263415E+01  7.15257769E-02  7.58275943E+00
  6    6    4      Cl   17  --   1.97343751E+02  1.88431385E+01  7.67053172E-02  7.58667450E+00
  7    7    4      Cl   17  --   1.97343751E+02  1.88431385E+01  7.67053177E-02  7.58667450E+00
  8    8    3      Cl   17  --   2.08904729E+02  1.74263415E+01  7.15257774E-02  7.58275943E+00
  9    9    5      Cl   17  --   2.36469087E+02  1.82656440E+01 -1.79537455E-01  7.81854527E+00
  10   10   5      Cl   17  --   2.36469087E+02  1.82656440E+01 -1.79537455E-01  7.81854527E+00
  11   11   5      Cl   17  --   2.36469087E+02  1.82656440E+01 -1.79537455E-01  7.81854527E+00
  12   12   5      Cl   17  --   2.36469087E+02  1.82656440E+01 -1.79537455E-01  7.81854527E+00
  13   13   6      Cl   17  --   1.87018705E+02  1.76361330E+01 -4.47442810E-01  7.57250404E+00
  14   14   7      Cl   17  --   2.06039452E+02  1.75281279E+01 -4.72358040E+00  7.61915890E+00
  15   15   7      Cl   17  --   2.06039452E+02  1.75281279E+01 -4.72358040E+00  7.61915890E+00
  16   16   6      Cl   17  --   1.87018705E+02  1.76361330E+01 -4.47442810E-01  7.57250404E+00
  17   17   8      Cl   17  --   2.35878551E+02  1.78388071E+01 -1.24262258E-01  7.61387814E+00
  18   18   8      Cl   17  --   2.35878551E+02  1.78388071E+01 -1.24262257E-01  7.61387814E+00
  19   19   9      Cl   17  --   1.94091885E+02  1.72819540E+01 -8.01859642E-02  7.57514120E+00
  20   20   9      Cl   17  --   1.94091885E+02  1.72819540E+01 -8.01859651E-02  7.57514120E+00
  21   21   8      Cl   17  --   2.35878551E+02  1.78388071E+01 -1.24262258E-01  7.61387814E+00
  22   22   9      Cl   17  --   1.94091885E+02  1.72819540E+01 -8.01859642E-02  7.57514120E+00
  23   23   9      Cl   17  --   1.94091885E+02  1.72819540E+01 -8.01859651E-02  7.57514120E+00
  24   24   8      Cl   17  --   2.35878551E+02  1.78388071E+01 -1.24262258E-01  7.61387814E+00
  25   25   4      Cl   17  --   1.97343751E+02  1.88431385E+01  7.67053172E-02  7.58667450E+00
  26   26   3      Cl   17  --   2.08904729E+02  1.74263415E+01  7.15257767E-02  7.58275943E+00
  27   27   3      Cl   17  --   2.08904729E+02  1.74263415E+01  7.15257779E-02  7.58275943E+00
  28   28   4      Cl   17  --   1.97343751E+02  1.88431385E+01  7.67053177E-02  7.58667450E+00
  29   29   10     Sr   38  --   1.19769816E+02  3.50407533E+01 -4.74169778E-01  8.38906617E+00
  30   30   11     Sr   38  --   1.27748903E+02  3.91549800E+01 -2.14227502E-01  8.37443643E+00
  31   31   11     Sr   38  --   1.27748903E+02  3.91549800E+01 -2.14227502E-01  8.37443643E+00
  32   32   10     Sr   38  --   1.19769816E+02  3.50407533E+01 -4.74169778E-01  8.38906617E+00
  33   33   12     Rh   45  --   8.86378963E+01  4.24188716E+01 -1.03883727E-01  1.60158123E+01
  34   34   13     Rh   45  --   9.02972855E+01  4.23615450E+01  1.26611058E-01  1.59997866E+01
  35   35   13     Rh   45  --   9.02972855E+01  4.23615450E+01  1.26611058E-01  1.59997866E+01
  36   36   12     Rh   45  --   8.86378963E+01  4.24188716E+01 -1.03883727E-01  1.60158123E+01
  37   37   14     Cs   55  --   2.47177365E+02  6.48422864E+01  3.70973161E+00  8.12308689E+00
  38   38   14     Cs   55  --   2.47177365E+02  6.48422864E+01  3.70973161E+00  8.12308689E+00
  39   39   15     Cs   55  --   2.67396304E+02  5.74649620E+01  1.97529345E+00  8.11580774E+00
  40   40   15     Cs   55  --   2.67396304E+02  5.74649620E+01  1.97529345E+00  8.11580774E+00
  41   41   16     Cs   55  --   2.73747725E+02  7.20625447E+01  4.95672925E+00  8.11914939E+00
  42   42   17     Cs   55  --   2.36455276E+02  5.19150129E+01  1.16112570E+00  8.14132737E+00
  43   43   17     Cs   55  --   2.36455276E+02  5.19150129E+01  1.16112570E+00  8.14132737E+00
  44   44   16     Cs   55  --   2.73747725E+02  7.20625447E+01  4.95672925E+00  8.11914939E+00
------------------------------------------------------------------------------------------------
  Sum                            8.83488562E+03  1.30895045E+03 -2.00044425E-11  3.76000003E+02
```

critic2 took 12.3 s, reading the grids included, with 16 threads (Intel(R) Xeon(R) Processor).

The basins hold 376.000 of the cell's 376 valence electrons, and fill 1309.20 of its 1309.19 Å³. An atom's charge is the valence count that the calculation gives it, less the electrons N in its basin. Its radius is that of a sphere of the basin's volume.

| Site | Atoms | Fractional position | Valence | N | Charge (e) | Volume (Å³) | Radius (Å) |
| --- | --- | --- | --- | --- | --- | --- | --- |
| Cs1 | 2 | 0.000 0.095 0.780 | 9 | 8.123 | +0.877 | 36.63 | 2.06 |
| Cs2 | 2 | 0.500 0.811 0.790 | 9 | 8.116 | +0.884 | 39.62 | 2.11 |
| Cs3 | 2 | 0.000 0.709 0.565 | 9 | 8.119 | +0.881 | 40.57 | 2.13 |
| Cs4 | 2 | 0.500 0.852 0.142 | 9 | 8.141 | +0.859 | 35.04 | 2.03 |
| Sr1 | 2 | 0.000 0.069 0.117 | 10 | 8.389 | +1.611 | 17.75 | 1.62 |
| Sr2 | 2 | 0.500 0.470 0.591 | 10 | 8.374 | +1.626 | 18.93 | 1.65 |
| Rh1 | 2 | 0.000 0.331 0.028 | 17 | 16.016 | +0.984 | 13.13 | 1.46 |
| Rh2 | 2 | 0.500 0.153 0.608 | 17 | 16.000 | +1.000 | 13.38 | 1.47 |
| Cl1 | 2 | 0.500 0.098 0.768 | 7 | 7.556 | -0.556 | 31.22 | 1.95 |
| Cl2 | 2 | 0.000 0.309 0.197 | 7 | 7.620 | -0.620 | 32.17 | 1.97 |
| Cl3 | 4 | 0.726 0.780 0.360 | 7 | 7.583 | -0.583 | 30.96 | 1.95 |
| Cl4 | 4 | 0.761 0.708 0.985 | 7 | 7.587 | -0.587 | 29.24 | 1.91 |
| Cl5 | 4 | 0.743 0.058 0.271 | 7 | 7.819 | -0.819 | 35.04 | 2.03 |
| Cl6 | 2 | 0.000 0.846 0.139 | 7 | 7.572 | -0.572 | 27.71 | 1.88 |
| Cl7 | 2 | 0.500 0.709 0.553 | 7 | 7.619 | -0.619 | 30.53 | 1.94 |
| Cl8 | 4 | 0.270 0.527 0.427 | 7 | 7.614 | -0.614 | 34.95 | 2.03 |
| Cl9 | 4 | 0.771 0.459 0.038 | 7 | 7.575 | -0.575 | 28.76 | 1.90 |

For an error bar the charges were found again in r²SCAN with lighter settings: 500 eV, a 2×1×1 mesh, a grid of 90×160×180 points and no rVV10.

```
* Integrated atomic properties
# Integrable properties 1 to 4
# Id   cp   ncp   Name  Z   mult     Volume            Pop             Lap          electrons
  1    1    1      Cl   17  --   2.10919666E+02  1.79361083E+01 -5.39118308E-01  7.55902031E+00
  2    2    2      Cl   17  --   2.17167452E+02  1.69974227E+01  1.46766014E+01  7.62446169E+00
  3    3    2      Cl   17  --   2.17167452E+02  1.69974227E+01  1.46766014E+01  7.62446169E+00
  4    4    1      Cl   17  --   2.10919666E+02  1.79361083E+01 -5.39118308E-01  7.55902031E+00
  5    5    3      Cl   17  --   2.08690354E+02  1.71974575E+01  1.19012111E-01  7.58288986E+00
  6    6    4      Cl   17  --   1.97166620E+02  1.68410148E+01 -3.23219658E-01  7.58726909E+00
  7    7    4      Cl   17  --   1.97166620E+02  1.68410148E+01 -3.23219658E-01  7.58726909E+00
  8    8    3      Cl   17  --   2.08690354E+02  1.71974575E+01  1.19012106E-01  7.58288986E+00
  9    9    5      Cl   17  --   2.36222286E+02  1.84618447E+01 -8.99957503E-02  7.81941851E+00
  10   10   5      Cl   17  --   2.36222286E+02  1.84618447E+01 -8.99957498E-02  7.81941851E+00
  11   11   5      Cl   17  --   2.36222286E+02  1.84618447E+01 -8.99957503E-02  7.81941851E+00
  12   12   5      Cl   17  --   2.36222286E+02  1.84618447E+01 -8.99957498E-02  7.81941851E+00
  13   13   6      Cl   17  --   1.87149955E+02  1.83557705E+01  9.11276408E+00  7.57664289E+00
  14   14   7      Cl   17  --   2.06357200E+02  1.69854030E+01  3.48536084E-03  7.62319057E+00
  15   15   7      Cl   17  --   2.06357200E+02  1.69854030E+01  3.48536083E-03  7.62319057E+00
  16   16   6      Cl   17  --   1.87149955E+02  1.83557705E+01  9.11276409E+00  7.57664289E+00
  17   17   8      Cl   17  --   2.35645210E+02  1.74208814E+01 -1.25931086E-01  7.61382854E+00
  18   18   8      Cl   17  --   2.35645210E+02  1.74208814E+01 -1.25931086E-01  7.61382854E+00
  19   19   9      Cl   17  --   1.93868707E+02  1.68861196E+01 -3.39070905E-01  7.57605061E+00
  20   20   9      Cl   17  --   1.93868707E+02  1.68861196E+01 -3.39070904E-01  7.57605061E+00
  21   21   8      Cl   17  --   2.35645210E+02  1.74208814E+01 -1.25931086E-01  7.61382854E+00
  22   22   9      Cl   17  --   1.93868707E+02  1.68861196E+01 -3.39070905E-01  7.57605061E+00
  23   23   9      Cl   17  --   1.93868707E+02  1.68861196E+01 -3.39070904E-01  7.57605061E+00
  24   24   8      Cl   17  --   2.35645210E+02  1.74208814E+01 -1.25931086E-01  7.61382854E+00
  25   25   4      Cl   17  --   1.97166620E+02  1.68410148E+01 -3.23219658E-01  7.58726909E+00
  26   26   3      Cl   17  --   2.08690354E+02  1.71974575E+01  1.19012111E-01  7.58288986E+00
  27   27   3      Cl   17  --   2.08690354E+02  1.71974575E+01  1.19012106E-01  7.58288986E+00
  28   28   4      Cl   17  --   1.97166620E+02  1.68410148E+01 -3.23219658E-01  7.58726909E+00
  29   29   10     Sr   38  --   1.19950335E+02  5.91876724E+01  2.04425252E+00  8.38715767E+00
  30   30   11     Sr   38  --   1.27953662E+02  3.59261905E+01 -5.04579284E-02  8.37280192E+00
  31   31   11     Sr   38  --   1.27953662E+02  3.59261905E+01 -5.04579284E-02  8.37280192E+00
  32   32   10     Sr   38  --   1.19950335E+02  5.91876724E+01  2.04425252E+00  8.38715767E+00
  33   33   12     Rh   45  --   8.85445539E+01  1.18059227E+02 -2.50021174E+01  1.60100807E+01
  34   34   13     Rh   45  --   9.02546463E+01  4.21222743E+01 -1.80954968E-02  1.59948737E+01
  35   35   13     Rh   45  --   9.02546463E+01  4.21222743E+01 -1.80954968E-02  1.59948737E+01
  36   36   12     Rh   45  --   8.85445539E+01  1.18059227E+02 -2.50021174E+01  1.60100807E+01
  37   37   14     Cs   55  --   2.47345449E+02  5.34345057E+01  3.24747479E-01  8.12110985E+00
  38   38   14     Cs   55  --   2.47345449E+02  5.34345057E+01  3.24747480E-01  8.12110985E+00
  39   39   15     Cs   55  --   2.67481354E+02  6.05590205E+01  7.69759639E-01  8.11378046E+00
  40   40   15     Cs   55  --   2.67481354E+02  6.05590205E+01  7.69759639E-01  8.11378046E+00
  41   41   16     Cs   55  --   2.74225356E+02  5.15247383E+01 -2.18461464E-01  8.11741614E+00
  42   42   17     Cs   55  --   2.36906826E+02  5.23831719E+01  4.15050691E-01  8.14055301E+00
  43   43   17     Cs   55  --   2.36906826E+02  5.23831719E+01  4.15050690E-01  8.14055301E+00
  44   44   16     Cs   55  --   2.74225356E+02  5.15247383E+01 -2.18461460E-01  8.11741614E+00
------------------------------------------------------------------------------------------------
  Sum                            8.83488562E+03  1.43417228E+03 -1.06670950E-10  3.76000004E+02
```

critic2 took 4.5 s, reading the grids included, with 16 threads (Intel(R) Xeon(R) Processor).

Then they were found with those settings in the hybrid HSE06.

```
       N       E                     dE             d eps       ncg     rms          rms(c)
DAV:   1    -0.229189390881E+03   -0.22919E+03   -0.59277E+00   900   0.981E+00    0.348E+01
DAV:   2    -0.229250807389E+03   -0.61417E-01   -0.59679E-01  1290   0.246E+00    0.303E+01
DAV:   3    -0.229254447859E+03   -0.36405E-02   -0.48531E-02  1440   0.790E-01    0.247E+01
DAV:   4    -0.229253141750E+03    0.13061E-02   -0.57144E-03   930   0.203E-01    0.189E+01
DAV:   5    -0.229251879617E+03    0.12621E-02   -0.21328E-03   690   0.208E-01    0.145E+01
DAV:   6    -0.229251648626E+03    0.23099E-03   -0.16418E-03   720   0.145E-01    0.111E+01
DAV:   7    -0.229251602482E+03    0.46144E-04   -0.60663E-04   600   0.105E-01    0.843E+00
DAV:   8    -0.229251602758E+03   -0.27576E-06   -0.44563E-04   600   0.911E-02    0.643E+00
DAV:   9    -0.229251636561E+03   -0.33803E-04   -0.32117E-04   600   0.844E-02    0.491E+00
DAV:  10    -0.229251674176E+03   -0.37614E-04   -0.23226E-04   600   0.694E-02    0.375E+00
DAV:  11    -0.229251706311E+03   -0.32136E-04   -0.14815E-04   600   0.604E-02    0.287E+00
DAV:  12    -0.229251732101E+03   -0.25790E-04   -0.97532E-05   600   0.487E-02    0.219E+00
DAV:  13    -0.229251750957E+03   -0.18856E-04   -0.62401E-05   600   0.411E-02    0.168E+00
DAV:  14    -0.229251764008E+03   -0.13051E-04   -0.41155E-05   600   0.325E-02
   1 F= -.22925176E+03 E0= -.22925176E+03  d E =-.158996E-71
```

```
* Integrated atomic properties
# Integrable properties 1 to 4
# Id   cp   ncp   Name  Z   mult     Volume            Pop             Lap          electrons
  1    1    1      Cl   17  --   2.10990948E+02  1.79392138E+01 -4.70632738E-01  7.56292379E+00
  2    2    2      Cl   17  --   2.17186346E+02  1.69999139E+01  1.50105344E+01  7.62671811E+00
  3    3    2      Cl   17  --   2.17186357E+02  1.69999140E+01  1.50105188E+01  7.62671821E+00
  4    4    1      Cl   17  --   2.10990963E+02  1.79392137E+01 -4.70623162E-01  7.56292386E+00
  5    5    3      Cl   17  --   2.08764357E+02  1.72000890E+01  1.59728565E-01  7.58628414E+00
  6    6    4      Cl   17  --   1.97204316E+02  1.68437983E+01 -3.32360267E-01  7.58932510E+00
  7    7    4      Cl   17  --   1.97204314E+02  1.68437984E+01 -3.32360894E-01  7.58932502E+00
  8    8    3      Cl   17  --   2.08764350E+02  1.72000891E+01  1.59728795E-01  7.58628397E+00
  9    9    5      Cl   17  --   2.36251608E+02  1.84649210E+01 -9.46806255E-02  7.82191657E+00
  10   10   5      Cl   17  --   2.36251583E+02  1.84649211E+01 -9.46840391E-02  7.82191627E+00
  11   11   5      Cl   17  --   2.36251604E+02  1.84649211E+01 -9.46798919E-02  7.82191658E+00
  12   12   5      Cl   17  --   2.36251581E+02  1.84649211E+01 -9.46764419E-02  7.82191620E+00
  13   13   6      Cl   17  --   1.87123432E+02  1.83580251E+01  8.38619290E+00  7.57823237E+00
  14   14   7      Cl   17  --   2.06374709E+02  1.69874012E+01  2.96391616E-02  7.62593376E+00
  15   15   7      Cl   17  --   2.06374697E+02  1.69874011E+01  2.96396932E-02  7.62593358E+00
  16   16   6      Cl   17  --   1.87123429E+02  1.83580252E+01  8.38616242E+00  7.57823233E+00
  17   17   8      Cl   17  --   2.35801872E+02  1.74226273E+01 -1.25603273E-01  7.61695975E+00
  18   18   8      Cl   17  --   2.35801862E+02  1.74226274E+01 -1.25604584E-01  7.61695954E+00
  19   19   9      Cl   17  --   1.93857695E+02  1.68892966E+01 -3.04093996E-01  7.57850874E+00
  20   20   9      Cl   17  --   1.93857700E+02  1.68892965E+01 -3.04093284E-01  7.57850886E+00
  21   21   8      Cl   17  --   2.35801869E+02  1.74226274E+01 -1.25604342E-01  7.61695955E+00
  22   22   9      Cl   17  --   1.93857699E+02  1.68892965E+01 -3.04093037E-01  7.57850872E+00
  23   23   9      Cl   17  --   1.93857690E+02  1.68892966E+01 -3.04093450E-01  7.57850887E+00
  24   24   8      Cl   17  --   2.35801877E+02  1.74226275E+01 -1.25602908E-01  7.61695978E+00
  25   25   4      Cl   17  --   1.97204308E+02  1.68437984E+01 -3.32364513E-01  7.58932521E+00
  26   26   3      Cl   17  --   2.08764360E+02  1.72000890E+01  1.59728208E-01  7.58628410E+00
  27   27   3      Cl   17  --   2.08764342E+02  1.72000891E+01  1.59729241E-01  7.58628402E+00
  28   28   4      Cl   17  --   1.97204311E+02  1.68437983E+01 -3.32363068E-01  7.58932502E+00
  29   29   10     Sr   38  --   1.19869083E+02  5.91836498E+01  2.22197594E+00  8.38256447E+00
  30   30   11     Sr   38  --   1.27872131E+02  3.59221080E+01 -5.71175383E-02  8.36872492E+00
  31   31   11     Sr   38  --   1.27872126E+02  3.59221050E+01 -5.71176938E-02  8.36872484E+00
  32   32   10     Sr   38  --   1.19869082E+02  5.91836495E+01  2.22197875E+00  8.38256444E+00
  33   33   12     Rh   45  --   8.88189786E+01  1.18053305E+02 -2.47879542E+01  1.60028351E+01
  34   34   13     Rh   45  --   9.05124424E+01  4.21154076E+01 -8.48685249E-03  1.59866394E+01
  35   35   13     Rh   45  --   9.05124445E+01  4.21154075E+01 -8.48705850E-03  1.59866396E+01
  36   36   12     Rh   45  --   8.88189746E+01  1.18053305E+02 -2.47879671E+01  1.60028350E+01
  37   37   14     Cs   55  --   2.47069155E+02  5.34305282E+01  2.65844983E-01  8.11759372E+00
  38   38   14     Cs   55  --   2.47069158E+02  5.34305282E+01  2.65844722E-01  8.11759371E+00
  39   39   15     Cs   55  --   2.67313753E+02  6.05557092E+01  6.75208408E-01  8.11076975E+00
  40   40   15     Cs   55  --   2.67313719E+02  6.05557091E+01  6.75202515E-01  8.11076975E+00
  41   41   16     Cs   55  --   2.74010921E+02  5.15215794E+01 -2.44970022E-01  8.11555411E+00
  42   42   17     Cs   55  --   2.36541264E+02  5.23791174E+01  3.73814418E-01  8.13552492E+00
  43   43   17     Cs   55  --   2.36541255E+02  5.23791176E+01  3.73814740E-01  8.13552443E+00
  44   44   16     Cs   55  --   2.74010953E+02  5.15215794E+01 -2.44971702E-01  8.11555409E+00
------------------------------------------------------------------------------------------------
  Sum                            8.83488562E+03  1.43417484E+03 -5.26397259E-11  3.76000004E+02
```

The error bar is the root of the sum of the squares of the two changes in each element's mean. It covers the settings and the choice between these two functionals, and not the choice of how to divide space.

| Element | First run (e) | Lighter settings (e) | HSE06 (e) | ± |
| --- | --- | --- | --- | --- |
| Cs | +0.875 | +0.877 | +0.880 | 0.004 |
| Sr | +1.618 | +1.620 | +1.624 | 0.005 |
| Rh | +0.992 | +0.997 | +1.005 | 0.009 |
| Cl | -0.623 | -0.624 | -0.627 | 0.003 |

Hirshfeld's rule divides space otherwise. It shares the density at each point among the atoms in proportion to their free, neutral densities, and usually gives smaller charges. Here it was applied to the smooth valence density of the first run.

```
* Integrated atomic properties
# Integrable properties 1 to 4
# Id   cp   ncp   Name  Z   mult     Volume            Pop             Lap          electrons
  1    1    1      Cl   17  --   1.67591465E+02  1.70550254E+01 -7.96916953E-01  7.17176565E+00
  2    2    2      Cl   17  --   1.61343128E+02  1.68187685E+01 -1.02319901E+00  7.14826121E+00
  3    3    2      Cl   17  --   1.61343128E+02  1.68187685E+01 -1.02319901E+00  7.14826121E+00
  4    4    1      Cl   17  --   1.67591465E+02  1.70550254E+01 -7.96916953E-01  7.17176565E+00
  5    5    3      Cl   17  --   1.59162670E+02  1.69629462E+01 -9.68600903E-01  7.12415532E+00
  6    6    4      Cl   17  --   1.53644436E+02  1.83777112E+01 -9.85435363E-01  7.12617675E+00
  7    7    4      Cl   17  --   1.53644436E+02  1.83777112E+01 -9.85435363E-01  7.12617675E+00
  8    8    3      Cl   17  --   1.59162670E+02  1.69629462E+01 -9.68600903E-01  7.12415532E+00
  9    9    5      Cl   17  --   1.64552023E+02  1.76720810E+01 -1.41467082E+00  7.22990630E+00
  10   10   5      Cl   17  --   1.64552023E+02  1.76720810E+01 -1.41467082E+00  7.22990630E+00
  11   11   5      Cl   17  --   1.64552023E+02  1.76720810E+01 -1.41467082E+00  7.22990630E+00
  12   12   5      Cl   17  --   1.64552023E+02  1.76720810E+01 -1.41467082E+00  7.22990630E+00
  13   13   6      Cl   17  --   1.49931383E+02  1.71738125E+01 -9.68117261E-01  7.11525560E+00
  14   14   7      Cl   17  --   1.55254573E+02  1.70442977E+01 -1.03246196E+00  7.14016505E+00
  15   15   7      Cl   17  --   1.55254573E+02  1.70442977E+01 -1.03246196E+00  7.14016505E+00
  16   16   6      Cl   17  --   1.49931383E+02  1.71738125E+01 -9.68117261E-01  7.11525560E+00
  17   17   8      Cl   17  --   1.68506759E+02  1.73547610E+01 -1.02657551E+00  7.13458185E+00
  18   18   8      Cl   17  --   1.68506759E+02  1.73547610E+01 -1.02657551E+00  7.13458185E+00
  19   19   9      Cl   17  --   1.53589623E+02  1.68324944E+01 -9.26495993E-01  7.13043811E+00
  20   20   9      Cl   17  --   1.53589623E+02  1.68324944E+01 -9.26495993E-01  7.13043811E+00
  21   21   8      Cl   17  --   1.68506759E+02  1.73547610E+01 -1.02657551E+00  7.13458185E+00
  22   22   9      Cl   17  --   1.53589623E+02  1.68324944E+01 -9.26495993E-01  7.13043811E+00
  23   23   9      Cl   17  --   1.53589623E+02  1.68324944E+01 -9.26495993E-01  7.13043811E+00
  24   24   8      Cl   17  --   1.68506759E+02  1.73547610E+01 -1.02657551E+00  7.13458185E+00
  25   25   4      Cl   17  --   1.53644436E+02  1.83777112E+01 -9.85435363E-01  7.12617675E+00
  26   26   3      Cl   17  --   1.59162670E+02  1.69629462E+01 -9.68600903E-01  7.12415532E+00
  27   27   3      Cl   17  --   1.59162670E+02  1.69629462E+01 -9.68600903E-01  7.12415532E+00
  28   28   4      Cl   17  --   1.53644436E+02  1.83777112E+01 -9.85435363E-01  7.12617675E+00
  29   29   10     Sr   38  --   2.53591377E+02  3.64144689E+01  3.31254119E+00  9.75039275E+00
  30   30   11     Sr   38  --   2.84240475E+02  4.04891733E+01  3.18894515E+00  9.69693780E+00
  31   31   11     Sr   38  --   2.84240475E+02  4.04891733E+01  3.18894516E+00  9.69693780E+00
  32   32   10     Sr   38  --   2.53591377E+02  3.64144689E+01  3.31254119E+00  9.75039275E+00
  33   33   12     Rh   45  --   1.23861039E+02  4.31459404E+01  3.44247619E-01  1.67334351E+01
  34   34   13     Rh   45  --   1.29080400E+02  4.31051173E+01  4.41346538E-01  1.67340406E+01
  35   35   13     Rh   45  --   1.29080400E+02  4.31051173E+01  4.41346538E-01  1.67340406E+01
  36   36   12     Rh   45  --   1.23861039E+02  4.31459404E+01  3.44247619E-01  1.67334351E+01
  37   37   14     Cs   55  --   3.38418983E+02  6.55085439E+01  1.90461951E+00  8.78277062E+00
  38   38   14     Cs   55  --   3.38418983E+02  6.55085439E+01  1.90461951E+00  8.78277062E+00
  39   39   15     Cs   55  --   3.61658112E+02  5.80925049E+01  1.75768275E+00  8.73746887E+00
  40   40   15     Cs   55  --   3.61658112E+02  5.80925049E+01  1.75768275E+00  8.73746887E+00
  41   41   16     Cs   55  --   3.78059398E+02  7.26724585E+01  1.68775467E+00  8.72349565E+00
  42   42   17     Cs   55  --   3.15501454E+02  5.25551254E+01  1.82711493E+00  8.77549585E+00
  43   43   17     Cs   55  --   3.15501454E+02  5.25551254E+01  1.82711493E+00  8.77549585E+00
  44   44   16     Cs   55  --   3.78059398E+02  7.26724585E+01  1.68775466E+00  8.72349565E+00
------------------------------------------------------------------------------------------------
  Sum                            8.83488562E+03  1.30895045E+03  8.43481396E-09  3.76000003E+02
```

critic2 took 25.1 s, reading the grids included, with 16 threads (Intel(R) Xeon(R) Processor).

| Element | Valence | Mean N | Hirshfeld charge (e) | Bader charge (e) |
| --- | --- | --- | --- | --- |
| Cs | 9 | 8.755 | +0.245 | +0.875 |
| Sr | 10 | 9.724 | +0.276 | +1.618 |
| Rh | 17 | 16.734 | +0.266 | +0.992 |
| Cl | 7 | 7.148 | -0.148 | -0.623 |

The nominal charges are oxidation states that were assumed with the composition, and not calculated, so they need not be this structure's. Against them the mean Bader charges are Cs +0.88 for +1 (88%), Sr +1.62 for +2 (81%), Rh +0.99 for +3 (33%) and Cl -0.62 for -1 (62%).

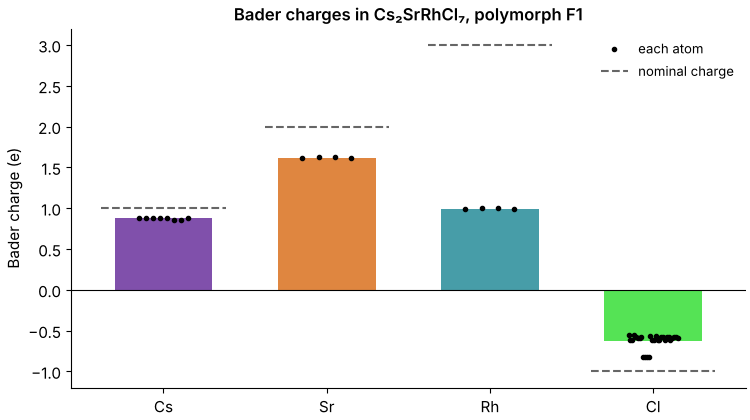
The Bader charge of each atom (dots) and each element's mean (bars), with the assumed nominal charges (dashed).

Neighbours are pairs with no third atom in the sphere that they span, and within 1.2 times either atom's nearest distance, with each distance scaled by the two covalent radii. A contact with under a fifth of the density of the densest one between the same elements is left out, as is one whose line dips twice. Along each pair's straight line the density of all electrons was interpolated, and its least value found. That lies close to the bond critical point of an unbent bond. It is low where closed shells touch, and higher where electrons are shared. Its place divides the distance into two radii.

| Pair | Distance (Å) | In the cell | Least density (e/Å³) | First radius (Å) | Second radius (Å) |
| --- | --- | --- | --- | --- | --- |
| Rh1–Cl9 | 2.340 | 4 | 0.568 | 1.10 | 1.24 |
| Rh2–Cl1 | 2.340 | 2 | 0.576 | 1.10 | 1.24 |
| Rh1–Cl6 | 2.346 | 2 | 0.558 | 1.10 | 1.24 |
| Rh1–Cl4 | 2.356 | 4 | 0.544 | 1.11 | 1.25 |
| Rh2–Cl3 | 2.356 | 4 | 0.545 | 1.11 | 1.25 |
| Rh2–Cl7 | 2.368 | 2 | 0.525 | 1.11 | 1.26 |
| Rh1–Cl2 | 2.377 | 2 | 0.513 | 1.12 | 1.26 |
| Rh2–Cl8 | 2.388 | 4 | 0.501 | 1.12 | 1.27 |
| Sr1–Cl5 | 2.848 | 4 | 0.190 | 1.37 | 1.48 |
| Sr2–Cl5 | 2.854 | 4 | 0.189 | 1.37 | 1.48 |
| Sr1–Cl4 | 2.880 | 4 | 0.180 | 1.38 | 1.50 |
| Sr1–Cl6 | 2.886 | 2 | 0.177 | 1.39 | 1.50 |
| Sr2–Cl8 | 2.933 | 4 | 0.162 | 1.41 | 1.53 |
| Sr2–Cl3 | 3.030 | 4 | 0.133 | 1.45 | 1.58 |
| Sr1–Cl9 | 3.081 | 4 | 0.117 | 1.48 | 1.60 |
| Sr2–Cl7 | 3.126 | 2 | 0.105 | 1.50 | 1.63 |
| Sr1–Cl2 | 3.288 | 2 | 0.074 | 1.55 | 1.74 |
| Sr1–Rh1 | 3.604 | 2 | 0.068 | 1.62 | 1.98 |
| Sr2–Rh2 | 3.646 | 2 | 0.063 | 1.64 | 2.01 |
| Sr1–Rh1 | 3.672 | 2 | 0.062 | 1.65 | 2.02 |
| Cs1–Cl6 | 3.422 | 2 | 0.081 | 1.75 | 1.68 |
| Cs4–Cl4 | 3.449 | 4 | 0.076 | 1.76 | 1.69 |
| Cs4–Cl9 | 3.487 | 4 | 0.074 | 1.78 | 1.71 |
| Cs4–Cl1 | 3.501 | 2 | 0.072 | 1.79 | 1.72 |
| Cs1–Cl9 | 3.506 | 4 | 0.070 | 1.79 | 1.72 |
| Cs3–Cl5 | 3.547 | 4 | 0.066 | 1.81 | 1.74 |
| Cs2–Cl7 | 3.556 | 2 | 0.057 | 1.85 | 1.71 |
| Cs3–Cl2 | 3.572 | 2 | 0.056 | 1.86 | 1.71 |
| Cs4–Cl3 | 3.573 | 4 | 0.063 | 1.82 | 1.75 |
| Cs2–Cl4 | 3.580 | 4 | 0.061 | 1.83 | 1.75 |
| Cs1–Cl8 | 3.600 | 4 | 0.057 | 1.84 | 1.76 |
| Cs3–Cl3 | 3.610 | 4 | 0.058 | 1.84 | 1.77 |
| Cs3–Cl8 | 3.617 | 4 | 0.057 | 1.84 | 1.77 |
| Cs4–Cl6 | 3.639 | 4 | 0.054 | 1.86 | 1.78 |
| Cs3–Cl7 | 3.641 | 4 | 0.055 | 1.86 | 1.78 |
| Cs1–Cl1 | 3.642 | 4 | 0.055 | 1.86 | 1.78 |
| Cs2–Cl2 | 3.642 | 4 | 0.054 | 1.86 | 1.78 |
| Cs2–Cl9 | 3.649 | 4 | 0.052 | 1.86 | 1.79 |
| Cs4–Cl5 | 3.655 | 4 | 0.056 | 1.86 | 1.79 |
| Cs1–Cl3 | 3.669 | 4 | 0.050 | 1.87 | 1.80 |
| Cs1–Cl2 | 3.692 | 2 | 0.049 | 1.88 | 1.81 |
| Cs2–Cl1 | 3.706 | 2 | 0.048 | 1.89 | 1.82 |
| Cs2–Cl5 | 3.810 | 4 | 0.040 | 1.94 | 1.87 |
| Cs1–Cl4 | 3.995 | 4 | 0.028 | 2.04 | 1.96 |
| Cs4–Sr2 | 4.029 | 2 | 0.021 | 2.18 | 1.85 |
| Cs4–Sr1 | 4.597 | 4 | 0.018 | 2.34 | 2.25 |

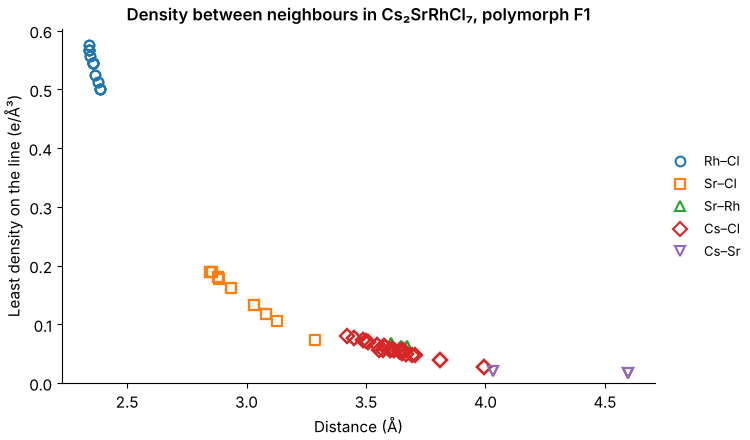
The least electron density on the straight line between each pair of neighbours, against their distance.

This is the density in e/Å³ along the densest contact of each pair of elements, against the share of the way from the first atom to the second.

| Share | Rh–Cl, 2.34 Å | Sr–Cl, 2.85 Å | Sr–Rh, 3.60 Å | Cs–Cl, 3.42 Å | Cs–Sr, 4.03 Å |
| --- | --- | --- | --- | --- | --- |
| 0.15 | 17.1 | 9.04 | 4.05 | 9.72 | 4.44 |
| 0.20 | 9.09 | 3.58 | 2.03 | 2.63 | 1.56 |
| 0.25 | 4.98 | 2.1 | 0.914 | 1.31 | 0.801 |
| 0.30 | 2.44 | 1.14 | 0.374 | 0.735 | 0.387 |
| 0.35 | 1.25 | 0.585 | 0.158 | 0.392 | 0.177 |
| 0.40 | 0.755 | 0.311 | 0.0852 | 0.204 | 0.0807 |
| 0.45 | 0.591 | 0.205 | 0.0684 | 0.113 | 0.0399 |
| 0.50 | 0.589 | 0.195 | 0.0758 | 0.0817 | 0.0245 |
| 0.55 | 0.687 | 0.254 | 0.0996 | 0.0921 | 0.0217 |
| 0.60 | 0.87 | 0.383 | 0.148 | 0.146 | 0.031 |
| 0.65 | 1.14 | 0.609 | 0.251 | 0.267 | 0.0683 |
| 0.70 | 1.5 | 0.964 | 0.499 | 0.505 | 0.188 |
| 0.75 | 1.86 | 1.46 | 1.2 | 0.932 | 0.541 |
| 0.80 | 2.49 | 1.96 | 3.25 | 1.57 | 1.43 |
| 0.85 | 7.21 | 3.2 | 8.55 | 2.23 | 3.17 |

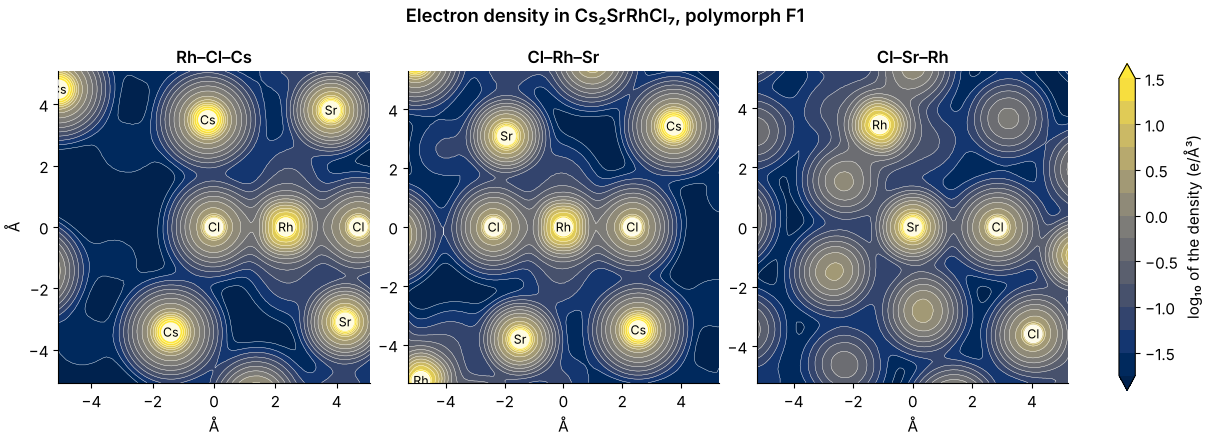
The density of all electrons in planes through Rh–Cl–Cs, Cl–Rh–Sr and Cl–Sr–Rh, with contours a quarter of a decade apart. Atoms within 0.35 Å of a plane are labelled.

The electron localisation function, ELF, is near 1 where electrons pair, 0.5 in a uniform gas, and near 0 between closed shells. It was found from the smooth valence orbitals on a grid of 48×80×84 points, so it is only qualitative near a nucleus, and means nothing inside the cores. These are its values along the same lines.

| Share | Rh–Cl | Sr–Cl | Sr–Rh | Cs–Cl | Cs–Sr |
| --- | --- | --- | --- | --- | --- |
| 0.25 | 0.47 | 0.88 | 0.83 | 0.90 | 0.90 |
| 0.30 | 0.32 | 0.84 | 0.56 | 0.89 | 0.84 |
| 0.35 | 0.18 | 0.64 | 0.15 | 0.81 | 0.69 |
| 0.40 | 0.12 | 0.26 | 0.03 | 0.54 | 0.34 |
| 0.45 | 0.18 | 0.09 | 0.03 | 0.16 | 0.07 |
| 0.50 | 0.39 | 0.12 | 0.05 | 0.04 | 0.01 |
| 0.55 | 0.64 | 0.39 | 0.09 | 0.08 | 0.01 |
| 0.60 | 0.80 | 0.71 | 0.14 | 0.41 | 0.01 |
| 0.65 | 0.84 | 0.83 | 0.22 | 0.75 | 0.08 |
| 0.70 | 0.83 | 0.87 | 0.36 | 0.86 | 0.44 |
| 0.75 | 0.78 | 0.87 | 0.56 | 0.90 | 0.79 |

| Pair | Mean ELF where the density is least |
| --- | --- |
| Rh–Cl | 0.22 |
| Sr–Cl | 0.07 |
| Sr–Rh | 0.02 |
| Cs–Cl | 0.03 |
| Cs–Sr | 0.01 |

Its maxima above 0.6 that lie over 0.45 Å from every nucleus mark bonding pairs, lone pairs, or the closed outer shell of an anion or a cation. One this close to a heavy atom can lie inside its core. In a void with almost no density the function is unreliable. Those over 0.5 Å beyond the nearest atom's covalent radius aren't listed. This is the highest beside each site.

| Nearest site | ELF | Fractional position | Distance (Å) | Next nearest | Its distance (Å) |
| --- | --- | --- | --- | --- | --- |
| Cs2 | 0.91 | 0.500 0.250 0.179 | 0.91 | Cl4 | 3.02 |
| Cs1 | 0.91 | 0.000 0.525 0.226 | 0.90 | Cl2 | 2.81 |
| Cs3 | 0.91 | 0.000 0.712 0.500 | 0.90 | Cl3 | 2.93 |
| Cs4 | 0.91 | 0.604 0.812 0.143 | 0.91 | Cl4 | 2.83 |
| Cl3 | 0.91 | 0.229 0.762 0.310 | 0.80 | Rh2 | 2.68 |
| Cl9 | 0.91 | 0.208 0.488 0.083 | 0.75 | Rh1 | 2.63 |
| Cl4 | 0.91 | 0.250 0.188 0.964 | 0.77 | Rh1 | 2.75 |
| Cl6 | 0.91 | 0.917 0.312 0.845 | 0.77 | Rh1 | 2.64 |
| Cl8 | 0.91 | 0.271 0.488 0.381 | 0.81 | Rh2 | 2.71 |
| Cl1 | 0.91 | 0.500 0.038 0.762 | 0.78 | Rh2 | 2.61 |
| Cl2 | 0.91 | 0.896 0.812 0.786 | 0.80 | Rh1 | 2.72 |
| Cl7 | 0.90 | 0.396 0.225 0.440 | 0.79 | Rh2 | 2.63 |
| Sr2 | 0.90 | 0.500 0.525 0.583 | 0.71 | Cl7 | 2.41 |
| Sr1 | 0.89 | 0.021 0.612 0.857 | 0.68 | Cl5 | 2.58 |
| Cl5 | 0.89 | 0.688 0.112 0.262 | 0.83 | Cs2 | 2.99 |
| Rh2 | 0.79 | 0.500 0.612 0.381 | 0.55 | Cl1 | 2.09 |
| Rh1 | 0.78 | 0.000 0.800 0.000 | 0.56 | Cl6 | 2.03 |

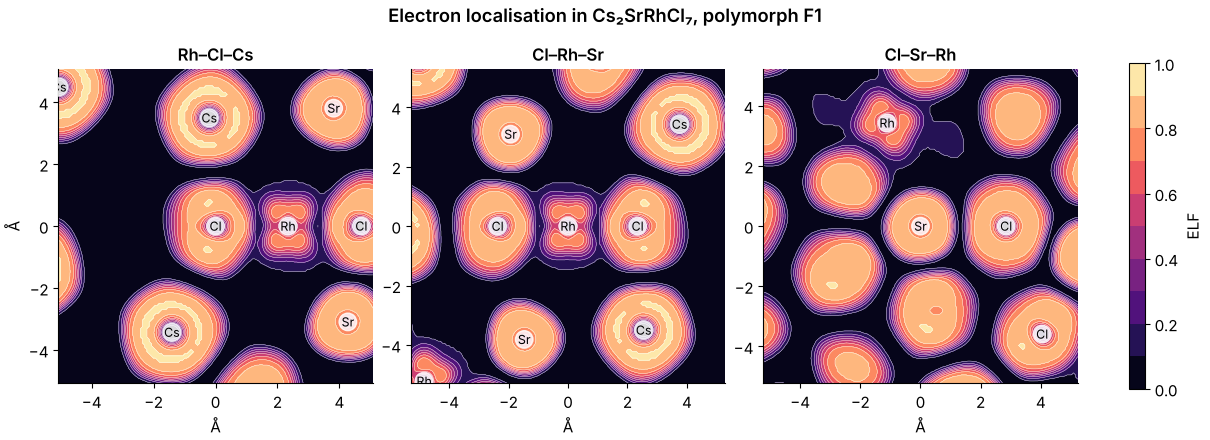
The electron localisation function of the valence electrons in planes through Rh–Cl–Cs, Cl–Rh–Sr and Cl–Sr–Rh. Atoms within 0.35 Å of a plane are labelled, and values inside their cores mean nothing. Any specks or ragged edges where the density is low are numerical noise.

VASP averages an electron's electrostatic energy in the smooth density over a small sphere round each nucleus. Between atoms of one element, a lower energy tends to bind the core electrons more tightly. It isn't a core level, which also feels exchange and correlation, and the true shape of the atom's own shells inside its sphere. So calculated core levels can split by more or less. These are VASP's values in eV, with the atoms in order of atomic number.

```
 average (electrostatic) potential at core
       1-150.8180       2-151.1395       3-151.1395       4-150.8180       5-151.3265
       6-151.1233       7-151.1233       8-151.3265       9-150.2902      10-150.2902
      11-150.2902      12-150.2902      13-151.2170      14-151.1996      15-151.1996
      16-151.2170      17-151.3328      18-151.3328      19-151.0984      20-151.0984
      21-151.3328      22-151.0984      23-151.0984      24-151.3328      25-151.1233
      26-151.3265      27-151.3265      28-151.1233      29 -62.5483      30 -63.0091
      31 -63.0091      32 -62.5483      33-103.5453      34-103.6513      35-103.6513
      36-103.5453      37 -75.0418      38 -75.0418      39 -75.2698      40 -75.2698
      41 -75.3934      42 -74.9558      43 -74.9558      44 -75.3934
```

| Site | Energy at the core (eV) | Below the element's mean (eV) | Madelung potential of the Bader charges (V) | Of the nominal charges (V) |
| --- | --- | --- | --- | --- |
| Cs1 | -75.042 | -0.12 | -6.64 | -8.08 |
| Cs2 | -75.270 | +0.10 | -6.35 | -7.97 |
| Cs3 | -75.393 | +0.23 | -5.93 | -7.37 |
| Cs4 | -74.956 | -0.21 | -6.24 | -7.96 |
| Sr1 | -62.548 | -0.23 | -11.60 | -14.48 |
| Sr2 | -63.009 | +0.23 | -11.18 | -13.89 |
| Rh1 | -103.545 | -0.05 | -9.70 | -23.65 |
| Rh2 | -103.651 | +0.05 | -9.86 | -23.45 |
| Cl1 | -150.818 | -0.23 | +3.66 | +8.50 |
| Cl2 | -151.139 | +0.09 | +5.27 | +10.03 |
| Cl3 | -151.327 | +0.28 | +5.11 | +10.17 |
| Cl4 | -151.123 | +0.07 | +4.87 | +9.72 |
| Cl5 | -150.290 | -0.76 | +6.98 | +7.76 |
| Cl6 | -151.217 | +0.17 | +4.99 | +10.04 |
| Cl7 | -151.200 | +0.15 | +5.73 | +10.79 |
| Cl8 | -151.333 | +0.28 | +5.51 | +10.47 |
| Cl9 | -151.098 | +0.05 | +4.62 | +9.52 |

The Madelung potentials are Ewald sums over point charges at the other nuclei. A higher one binds electrons more tightly, but it leaves out the atom's own charge and the shapes of its neighbours, so it need not follow small shifts. Their energy, E = ½ Σ qV, is -2.84 eV per atom with the Bader charges and -8.27 with the nominal ones.

## Thermal expansion and heat capacity of polymorph F1

The phonons here are calculated in the learned interatomic potential that was used for the structure search.

A harmonic crystal doesn't expand. A real one does because its frequencies change with strain, so that straining it can lower the phonons' free energy at the cost of some elastic energy. Two routes are taken. The first expands to first order about the static structure, which gives every direction. The second finds the least of the free energy over several volumes, which also gives the bulk modulus against temperature, but it keeps the static shape of the cell at each volume. Neither includes the change of frequency that the phonons' own amplitudes bring.

Polymorph F1's values are those of ordering F1-1 (Pmc2_1, 44 atoms) alone. It stands for 100% of the weight at 300 K, which is its own and that of any other orderings that weren't calculated and are assigned to it. It is periodic, so disorder among the sites isn't included.

### Polymorph F1

The ordering (Pmc2_1, 44 atoms) was taken from DFT and relaxed again in the learned potential, since phonons need a structure at rest in the forces that are used. Its volume went from 29.754 to 29.365 Å³ per atom, a change of −1.3%, and the furthest that an atom moved within the cell was 0.029 Å. The conventional cell is then a = 7.232, b = 13.938 and c = 12.819 Å, with α = 90.0°, β = 90.0° and γ = 90.0°.

The force constants come from moving each of the 44 atoms of the primitive cell by ±0.02 Å along three axes, in a supercell of 176 atoms whose shortest repeat is 18.9 Å. On a mesh of 10×6×6 wave vectors, which avoids Γ, the frequencies reach 10.67 THz and average 4.57 THz. The lowest is 0.18 THz, so none is imaginary.

The mesh's modes are spread as follows, per atom of the crystal. Each mode is divided among the elements by their shares of its kinetic energy.

| Frequency (THz) | All | Cl | Sr | Rh | Cs |
| --- | --- | --- | --- | --- | --- |
| 0.00 to 0.36 | 0.0030 | 0.0011 | 0.0004 | 0.0004 | 0.0012 |
| 0.36 to 0.71 | 0.0288 | 0.0100 | 0.0030 | 0.0038 | 0.0120 |
| 0.71 to 1.07 | 0.1222 | 0.0336 | 0.0079 | 0.0113 | 0.0694 |
| 1.07 to 1.42 | 0.1682 | 0.0442 | 0.0088 | 0.0138 | 0.1014 |
| 1.42 to 1.78 | 0.2561 | 0.0515 | 0.0149 | 0.0131 | 0.1765 |
| 1.78 to 2.13 | 0.2505 | 0.0929 | 0.0251 | 0.0226 | 0.1099 |
| 2.13 to 2.49 | 0.1557 | 0.0882 | 0.0134 | 0.0139 | 0.0401 |
| 2.49 to 2.85 | 0.1504 | 0.0992 | 0.0233 | 0.0095 | 0.0183 |
| 2.85 to 3.20 | 0.1202 | 0.0855 | 0.0217 | 0.0066 | 0.0064 |
| 3.20 to 3.56 | 0.0949 | 0.0644 | 0.0241 | 0.0038 | 0.0028 |
| 3.56 to 3.91 | 0.0985 | 0.0587 | 0.0316 | 0.0058 | 0.0023 |
| 3.91 to 4.27 | 0.0702 | 0.0365 | 0.0302 | 0.0029 | 0.0007 |
| 4.27 to 4.62 | 0.1904 | 0.1668 | 0.0190 | 0.0034 | 0.0012 |
| 4.62 to 4.98 | 0.0621 | 0.0573 | 0.0029 | 0.0017 | 0.0002 |
| 4.98 to 5.34 | 0.1566 | 0.1440 | 0.0042 | 0.0074 | 0.0010 |
| 5.34 to 5.69 | 0.1869 | 0.1680 | 0.0051 | 0.0126 | 0.0011 |
| 5.69 to 6.05 | 0.0538 | 0.0492 | 0.0026 | 0.0019 | 0.0001 |
| 6.05 to 6.40 | 0.0206 | 0.0186 | 0.0012 | 0.0008 | 0.0000 |
| 6.40 to 6.76 | 0.1216 | 0.1078 | 0.0107 | 0.0027 | 0.0003 |
| 6.76 to 7.11 | 0.0747 | 0.0630 | 0.0109 | 0.0007 | 0.0002 |
| 7.11 to 7.47 | 0.0337 | 0.0277 | 0.0058 | 0.0001 | 0.0001 |
| 7.47 to 7.83 | 0.0355 | 0.0303 | 0.0049 | 0.0002 | 0.0000 |
| 8.18 to 8.54 | 0.0909 | 0.0871 | 0.0002 | 0.0036 | 0.0000 |
| 8.54 to 8.89 | 0.0677 | 0.0660 | 0.0000 | 0.0016 | 0.0000 |
| 8.89 to 9.25 | 0.0687 | 0.0650 | 0.0000 | 0.0036 | 0.0000 |
| 9.25 to 9.61 | 0.0960 | 0.0706 | 0.0002 | 0.0252 | 0.0000 |
| 9.61 to 9.96 | 0.0889 | 0.0495 | 0.0003 | 0.0391 | 0.0000 |
| 9.96 to 10.32 | 0.0884 | 0.0475 | 0.0001 | 0.0407 | 0.0000 |
| 10.32 to 10.67 | 0.0449 | 0.0250 | 0.0002 | 0.0198 | 0.0000 |

#### Heat capacity and entropy

With x = hν/kT, a mode adds k·x²eˣ/(eˣ − 1)² to the heat capacity, k[x/(eˣ − 1) − ln(1 − e⁻ˣ)] to the entropy, and hν/2 + kT ln(1 − e⁻ˣ) to the free energy. These are averaged over the mesh, and given per atom. The mean square frequency is 29.09 THz², which corresponds to a Debye temperature of (h/k)·√(5⟨ν²⟩/3) = 334 K.

| T (K) | Free energy (meV) | Energy (meV) | Entropy (k) | Cv (k) | Cv (J/(g K)) |
| --- | --- | --- | --- | --- | --- |
| 0 | 28.37 | 28.37 | 0.0000 | 0.0000 | 0.0000 |
| 30 | 28.07 | 29.02 | 0.3687 | 0.6826 | 0.0886 |
| 40 | 27.65 | 29.73 | 0.6037 | 0.9582 | 0.1244 |
| 50 | 27.03 | 30.66 | 0.8440 | 1.1993 | 0.1557 |
| 75 | 24.57 | 33.79 | 1.4267 | 1.6813 | 0.2183 |
| 100 | 20.92 | 37.81 | 1.9604 | 2.0256 | 0.2630 |
| 125 | 16.17 | 42.45 | 2.4400 | 2.2674 | 0.2944 |
| 150 | 10.44 | 47.53 | 2.8693 | 2.4372 | 0.3164 |
| 200 | −3.56 | 58.52 | 3.6022 | 2.6458 | 0.3435 |
| 250 | −20.42 | 70.19 | 4.2060 | 2.7600 | 0.3583 |
| 300 | −39.67 | 82.24 | 4.7157 | 2.8278 | 0.3671 |
| 350 | −60.95 | 94.53 | 5.1551 | 2.8710 | 0.3727 |
| 400 | −84.01 | 106.96 | 5.5405 | 2.8999 | 0.3765 |
| 450 | −108.64 | 119.50 | 5.8833 | 2.9202 | 0.3791 |
| 500 | −134.66 | 132.12 | 6.1918 | 2.9349 | 0.3810 |
| 600 | −190.40 | 157.50 | 6.7287 | 2.9544 | 0.3836 |
| 700 | −250.40 | 183.02 | 7.1851 | 2.9663 | 0.3851 |
| 800 | −314.06 | 208.61 | 7.5818 | 2.9741 | 0.3861 |
| 900 | −380.94 | 234.27 | 7.9324 | 2.9795 | 0.3868 |
| 1000 | −450.67 | 259.96 | 8.2465 | 2.9834 | 0.3873 |

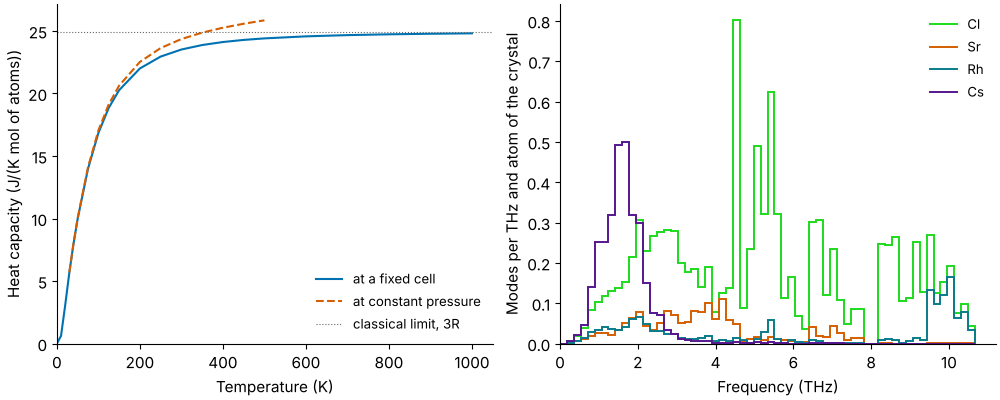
The lattice's heat capacity in F1 (left), and the density of the phonons from which it comes, divided among the elements by their shares of each mode's kinetic energy (right). The curve at constant pressure ends before the strain from warming passes 1.7% in the mean or 3% in one direction.

#### Stiffness

The cell was strained by ±0.6% in each of the six Voigt directions, with shears as engineering strains, and its atoms were relaxed each time. x, y and z are the Cartesian axes in which the conventional cell's unit vectors are a = (−1.000, 0.000, 0.000), b = (0.000, 1.000, 0.000), c = (0.000, 0.000, −1.000). Stresses are in GPa, and positive in tension.

| Strain | xx | yy | zz | yz | xz | xy | Energy (meV/atom) | Largest shift (Å) |
| --- | --- | --- | --- | --- | --- | --- | --- | --- |
| +xx | 0.161 | 0.069 | 0.041 | 0.000 | 0.000 | 0.000 | 0.092 | 0.010 |
| −xx | −0.173 | −0.072 | −0.043 | 0.000 | 0.000 | 0.000 | 0.097 | 0.010 |
| +yy | 0.067 | 0.191 | 0.069 | 0.000 | 0.000 | 0.000 | 0.108 | 0.027 |
| −yy | −0.073 | −0.201 | −0.074 | 0.000 | 0.000 | 0.000 | 0.113 | 0.027 |
| +zz | 0.040 | 0.069 | 0.197 | 0.000 | 0.000 | 0.000 | 0.109 | 0.018 |
| −zz | −0.044 | −0.074 | −0.213 | 0.000 | 0.000 | 0.000 | 0.118 | 0.017 |
| +yz | 0.000 | −0.001 | −0.001 | 0.048 | 0.000 | 0.000 | 0.026 | 0.015 |
| −yz | 0.000 | −0.001 | −0.001 | −0.048 | 0.000 | 0.000 | 0.026 | 0.015 |
| +xz | −0.001 | −0.001 | 0.000 | 0.000 | 0.042 | 0.000 | 0.025 | 0.009 |
| −xz | −0.001 | −0.001 | 0.000 | 0.000 | −0.042 | 0.000 | 0.025 | 0.009 |
| +xy | −0.001 | −0.002 | −0.001 | 0.000 | 0.000 | 0.071 | 0.041 | 0.013 |
| −xy | −0.001 | −0.002 | −0.001 | 0.000 | 0.000 | −0.071 | 0.041 | 0.013 |

Each column of the stiffness is the difference between two such stresses over 0.012. So C₁₁ = (0.161 − (−0.173))/0.012 = 27.8 GPa. Making the matrix symmetric and giving it the relaxed structure's symmetry changes no entry by more than 0.1 GPa.

| C (GPa) | xx | yy | zz | yz | xz | xy |
| --- | --- | --- | --- | --- | --- | --- |
| xx | 27.8 | 11.7 | 7.0 | 0.0 | 0.0 | 0.0 |
| yy | 11.7 | 32.7 | 11.9 | 0.0 | 0.0 | 0.0 |
| zz | 7.0 | 11.9 | 34.2 | 0.0 | 0.0 | 0.0 |
| yz | 0.0 | 0.0 | 0.0 | 8.1 | 0.0 | 0.0 |
| xz | 0.0 | 0.0 | 0.0 | 0.0 | 7.0 | 0.0 |
| xy | 0.0 | 0.0 | 0.0 | 0.0 | 0.0 | 11.8 |

Its least eigenvalue is 7.0 GPa, so it resists every strain. Its inverse is the compliance S, and one over the sum of S's upper left nine entries is the static bulk modulus under even pressure, 17.0 GPa.

#### Grüneisen parameters

The force constants were calculated again in each of the twelve strained cells. A mode with eigenvector e and angular frequency ω then has γᵢ = −⟨e|∂D/∂εᵢ|e⟩/(2ω²) = −∂ln ω/∂εᵢ, where D is the dynamical matrix, and its volume parameter is the mean of γ along x, y and z. The optical modes at Γ are these. Each tensor is given the relaxed structure's symmetry, since a supercell can have less. Modes within 0.005 THz share their mean. No separate long-range electric term is added to the phonons, so the splitting of longitudinal from transverse optical modes is missing at Γ and rough near it.

| Mode | THz | Mostly | γ xx | γ yy | γ zz | γ volume |
| --- | --- | --- | --- | --- | --- | --- |
| 4 | 0.75 | Cs 51% | 2.18 | 7.44 | 11.89 | 7.17 |
| 5 | 0.87 | Cs 75% | 0.34 | 4.48 | 4.72 | 3.18 |
| 6 | 0.88 | Cl 46% | 1.30 | 1.52 | −0.65 | 0.73 |
| 7 | 0.99 | Cs 46% | 1.87 | 2.78 | 0.60 | 1.75 |
| 8 | 1.05 | Cs 85% | 0.17 | 1.36 | 3.27 | 1.60 |
| 9 | 1.05 | Cs 59% | 0.91 | 4.31 | 1.99 | 2.40 |
| 10 | 1.08 | Cl 41% | 1.21 | 3.32 | 0.59 | 1.71 |
| 11 | 1.17 | Cl 52% | 0.47 | 2.80 | 2.26 | 1.84 |
| 12 | 1.18 | Cs 63% | 1.19 | 3.10 | 1.23 | 1.84 |
| 13 | 1.23 | Cl 55% | 0.04 | 1.08 | 2.65 | 1.25 |
| 14 | 1.31 | Cs 83% | 1.29 | 2.07 | 6.17 | 3.18 |
| 15 | 1.42 | Cs 87% | 1.27 | 3.96 | 1.96 | 2.40 |
| 16 | 1.43 | Cl 36% | 0.71 | 1.78 | 0.77 | 1.09 |
| 17 | 1.44 | Cs 50% | 2.04 | 1.64 | 2.28 | 1.98 |
| 18 | 1.48 | Cs 59% | 1.63 | 3.76 | 4.31 | 3.23 |
| 19 | 1.57 | Cs 84% | 2.82 | 1.50 | 1.05 | 1.79 |
| 20 | 1.58 | Cs 90% | 2.78 | 1.46 | 0.80 | 1.68 |
| 21 | 1.64 | Cs 85% | 0.93 | 2.94 | 1.42 | 1.76 |
| 22 | 1.64 | Cs 51% | 1.42 | 1.90 | 2.45 | 1.92 |
| 23 | 1.67 | Cs 89% | 1.13 | 2.08 | 1.47 | 1.56 |
| 24 | 1.67 | Cs 70% | 1.13 | 2.08 | 1.47 | 1.56 |
| 25 | 1.75 | Cs 83% | 1.49 | 3.13 | 1.87 | 2.16 |
| 26 | 1.78 | Cs 70% | 1.12 | 2.22 | 1.80 | 1.71 |
| 27 | 1.80 | Cs 50% | 0.98 | 2.34 | 2.57 | 1.96 |
| 28 | 1.88 | Cs 58% | 3.09 | 1.49 | 1.95 | 2.18 |
| 29 | 1.88 | Cs 44% | 3.09 | 1.49 | 1.95 | 2.18 |
| 30 | 1.91 | Sr 43% | 2.28 | 2.07 | 1.53 | 1.96 |
| 31 | 1.91 | Cs 79% | 2.28 | 2.07 | 1.53 | 1.96 |
| 32 | 1.92 | Cs 55% | 2.28 | 2.07 | 1.53 | 1.96 |
| 33 | 1.99 | Cl 52% | 5.17 | 0.84 | 0.32 | 2.11 |
| 34 | 2.03 | Cl 40% | 0.41 | 0.87 | 0.48 | 0.58 |
| 35 | 2.05 | Cs 57% | 3.05 | 1.55 | 1.34 | 1.98 |
| 36 | 2.05 | Cs 48% | 3.05 | 1.55 | 1.34 | 1.98 |
| 37 | 2.09 | Cl 61% | 4.65 | 1.37 | 0.43 | 2.15 |
| 38 | 2.14 | Cl 51% | 0.47 | 1.91 | 2.65 | 1.67 |
| 39 | 2.18 | Cs 66% | 1.41 | 3.04 | 2.21 | 2.22 |
| 40 | 2.23 | Cl 47% | −0.44 | 0.15 | 1.08 | 0.26 |
| 41 | 2.29 | Cl 87% | 3.89 | 1.43 | 1.46 | 2.26 |
| 42 | 2.30 | Cs 59% | 1.61 | 2.87 | 1.74 | 2.07 |
| 43 | 2.33 | Cl 66% | 3.61 | 3.49 | 0.96 | 2.69 |
| 44 | 2.47 | Cl 81% | 4.06 | 1.93 | 1.20 | 2.40 |
| 45 | 2.52 | Cl 52% | 1.38 | 2.98 | 2.31 | 2.23 |
| 46 | 2.52 | Cl 62% | 0.21 | 0.88 | 4.77 | 1.95 |
| 47 | 2.58 | Cl 79% | 1.40 | 2.07 | 1.76 | 1.74 |
| 48 | 2.75 | Cl 59% | 1.07 | 2.97 | 3.02 | 2.36 |
| 49 | 2.79 | Cl 79% | 1.47 | 2.38 | 1.80 | 1.88 |
| 50 | 2.80 | Cl 69% | 1.24 | 2.17 | 0.34 | 1.25 |
| 51 | 2.88 | Cl 70% | 1.10 | 1.92 | 2.08 | 1.70 |
| 52 | 2.98 | Cl 78% | 1.04 | 2.25 | 1.71 | 1.67 |
| 53 | 3.04 | Cl 59% | 0.66 | 1.15 | 1.63 | 1.15 |
| 54 | 3.09 | Cl 94% | 1.69 | 2.29 | 0.59 | 1.53 |
| 55 | 3.10 | Cl 58% | 1.03 | 1.58 | 1.17 | 1.26 |
| 56 | 3.32 | Cl 79% | 2.10 | 1.31 | 0.37 | 1.26 |
| 57 | 3.37 | Cl 70% | 1.33 | 0.53 | 0.69 | 0.85 |
| 58 | 3.37 | Sr 48% | 0.66 | 0.66 | 1.06 | 0.79 |
| 59 | 3.40 | Sr 48% | 0.65 | 1.24 | 1.07 | 0.98 |
| 60 | 3.64 | Cl 57% | 1.10 | 0.91 | 1.12 | 1.04 |
| 61 | 3.75 | Cl 72% | 0.80 | 1.45 | 0.62 | 0.96 |
| 62 | 3.81 | Cl 59% | 0.97 | 0.66 | 0.56 | 0.73 |
| 63 | 3.81 | Cl 62% | 1.59 | 0.41 | 0.42 | 0.80 |
| 64 | 3.85 | Cl 73% | 1.48 | 1.02 | 0.60 | 1.03 |
| 65 | 3.88 | Sr 53% | 0.57 | 1.11 | 0.66 | 0.78 |
| 66 | 4.29 | Cl 77% | 1.09 | 0.78 | 0.81 | 0.90 |
| 67 | 4.30 | Sr 46% | 0.52 | 0.46 | 1.05 | 0.68 |
| 68 | 4.33 | Cl 49% | 0.88 | 1.05 | 0.32 | 0.75 |
| 69 | 4.42 | Cl 99% | 1.43 | 0.94 | 0.63 | 1.00 |
| 70 | 4.45 | Cl 96% | 1.58 | 0.89 | 0.50 | 0.99 |
| 71 | 4.47 | Cl 83% | 1.05 | 0.53 | 0.34 | 0.64 |
| 72 | 4.47 | Cl 94% | 1.05 | 0.53 | 0.34 | 0.64 |
| 73 | 4.51 | Cl 84% | −0.20 | −0.26 | 0.13 | −0.11 |
| 74 | 4.54 | Cl 98% | 1.49 | 0.91 | 0.75 | 1.05 |
| 75 | 4.58 | Cl 96% | −0.17 | 0.04 | 0.27 | 0.05 |
| 76 | 4.76 | Cl 84% | 0.17 | 0.03 | 1.76 | 0.66 |
| 77 | 4.81 | Cl 100% | 0.98 | 1.30 | 1.83 | 1.37 |
| 78 | 4.94 | Cl 99% | 1.16 | 0.89 | 0.00 | 0.68 |
| 79 | 4.96 | Cl 92% | 1.12 | 1.15 | 1.87 | 1.38 |
| 80 | 5.03 | Cl 97% | 1.26 | 0.89 | 0.07 | 0.74 |
| 81 | 5.10 | Cl 92% | 0.29 | 0.51 | 0.84 | 0.55 |
| 82 | 5.14 | Cl 91% | 0.27 | 0.50 | 0.87 | 0.55 |
| 83 | 5.16 | Cl 91% | 0.93 | 0.49 | 0.26 | 0.56 |
| 84 | 5.17 | Cl 89% | 0.80 | 0.50 | 0.44 | 0.58 |
| 85 | 5.27 | Cl 85% | 0.73 | 0.50 | 0.73 | 0.65 |
| 86 | 5.35 | Cl 89% | 0.63 | 1.12 | 0.35 | 0.70 |
| 87 | 5.38 | Cl 88% | 0.59 | 0.97 | 0.24 | 0.60 |
| 88 | 5.39 | Cl 87% | 0.71 | 0.42 | 1.00 | 0.71 |
| 89 | 5.44 | Cl 90% | 0.65 | 1.11 | 0.30 | 0.68 |
| 90 | 5.44 | Cl 91% | 0.65 | 1.11 | 0.30 | 0.68 |
| 91 | 5.54 | Cl 91% | 0.70 | 1.30 | 0.56 | 0.86 |
| 92 | 5.62 | Cl 94% | 0.54 | 1.33 | 0.67 | 0.85 |
| 93 | 5.68 | Cl 91% | 0.51 | 1.24 | 0.90 | 0.88 |
| 94 | 5.70 | Cl 93% | 0.54 | 0.65 | 0.34 | 0.51 |
| 95 | 6.04 | Cl 92% | 0.60 | 0.68 | 1.03 | 0.77 |
| 96 | 6.11 | Cl 90% | 0.68 | 0.62 | 0.88 | 0.73 |
| 97 | 6.33 | Cl 94% | 0.60 | 1.00 | 1.26 | 0.95 |
| 98 | 6.45 | Cl 82% | 0.60 | 1.07 | 0.36 | 0.68 |
| 99 | 6.54 | Cl 82% | 0.62 | 1.12 | 0.51 | 0.75 |
| 100 | 6.59 | Cl 90% | 0.64 | 1.38 | 0.85 | 0.96 |
| 101 | 6.72 | Cl 93% | 0.22 | 0.87 | 1.36 | 0.82 |
| 102 | 6.73 | Cl 92% | 0.35 | 0.78 | 1.05 | 0.73 |
| 103 | 6.79 | Cl 82% | 0.74 | 1.46 | 0.75 | 0.98 |
| 104 | 6.95 | Cl 85% | 0.50 | 0.93 | 1.66 | 1.03 |
| 105 | 7.05 | Cl 82% | 0.71 | 0.75 | 1.25 | 0.91 |
| 106 | 7.15 | Cl 79% | 0.62 | 0.82 | 1.23 | 0.89 |
| 107 | 7.63 | Cl 85% | 1.25 | 1.21 | 0.32 | 0.93 |
| 108 | 7.81 | Cl 85% | 1.21 | 1.15 | 0.25 | 0.87 |
| 109 | 8.20 | Cl 96% | 0.09 | 0.00 | 0.08 | 0.06 |
| 110 | 8.20 | Cl 96% | 0.10 | −0.03 | 0.06 | 0.05 |
| 111 | 8.47 | Cl 95% | 0.23 | 0.13 | 0.08 | 0.15 |
| 112 | 8.48 | Cl 97% | 0.23 | 0.15 | 0.13 | 0.17 |
| 113 | 8.60 | Cl 98% | 0.19 | 0.49 | 0.15 | 0.28 |
| 114 | 8.68 | Cl 96% | 0.19 | 0.53 | 0.16 | 0.29 |
| 115 | 8.69 | Cl 100% | 0.13 | 0.07 | 0.45 | 0.22 |
| 116 | 9.08 | Cl 93% | 0.23 | 0.58 | 0.16 | 0.32 |
| 117 | 9.09 | Cl 98% | 0.14 | 0.07 | 0.83 | 0.34 |
| 118 | 9.11 | Cl 95% | 0.20 | 0.60 | 0.18 | 0.33 |
| 119 | 9.31 | Cl 97% | 0.23 | 0.15 | 0.40 | 0.26 |
| 120 | 9.50 | Cl 52% | 0.13 | 0.13 | 0.21 | 0.16 |
| 121 | 9.51 | Cl 66% | 0.19 | 0.18 | 0.37 | 0.25 |
| 122 | 9.57 | Cl 83% | 0.21 | 0.11 | 0.64 | 0.32 |
| 123 | 9.58 | Cl 52% | 0.10 | 0.11 | 0.20 | 0.14 |
| 124 | 9.73 | Cl 56% | 0.17 | 0.14 | 0.22 | 0.18 |
| 125 | 9.85 | Cl 51% | 0.18 | 0.08 | 0.53 | 0.26 |
| 126 | 9.88 | Cl 59% | 0.16 | 0.62 | 0.09 | 0.29 |
| 127 | 9.95 | Cl 55% | 0.16 | 0.61 | 0.08 | 0.28 |
| 128 | 10.09 | Cl 52% | 0.19 | 0.27 | 0.57 | 0.34 |
| 129 | 10.14 | Cl 54% | 0.16 | 0.55 | 0.40 | 0.37 |
| 130 | 10.17 | Cl 54% | 0.20 | 0.45 | 0.59 | 0.41 |
| 131 | 10.38 | Cl 54% | 0.15 | 0.06 | 0.84 | 0.35 |
| 132 | 10.59 | Cl 56% | 0.22 | 0.09 | 0.77 | 0.36 |

Over the whole mesh, with the branches numbered by frequency at each wave vector:

| Branch | Range (THz) | Mean γ | Its standard deviation | Heat capacity at 300 K (k) | Mostly |
| --- | --- | --- | --- | --- | --- |
| 1 | 0.18 to 0.95 | 2.41 | 0.72 | 0.999 | Cs 46% |
| 2 | 0.21 to 0.97 | 2.52 | 0.67 | 0.999 | Cs 48% |
| 3 | 0.32 to 0.98 | 3.17 | 1.02 | 0.999 | Cs 53% |
| 4 | 0.66 to 1.03 | 2.87 | 1.28 | 0.998 | Cs 55% |
| 5 | 0.75 to 1.10 | 2.39 | 0.72 | 0.998 | Cs 56% |
| 6 | 0.83 to 1.14 | 2.69 | 0.69 | 0.998 | Cs 56% |
| 7 | 0.88 to 1.19 | 2.47 | 0.47 | 0.998 | Cs 54% |
| 8 | 0.92 to 1.20 | 2.28 | 0.37 | 0.997 | Cs 59% |
| 9 | 0.97 to 1.28 | 2.42 | 0.45 | 0.997 | Cs 58% |
| 10 | 1.03 to 1.30 | 2.32 | 0.36 | 0.997 | Cs 60% |
| 11 | 1.15 to 1.37 | 2.30 | 0.31 | 0.997 | Cs 64% |
| 12 | 1.20 to 1.38 | 2.33 | 0.45 | 0.996 | Cs 63% |
| 13 | 1.24 to 1.42 | 2.10 | 0.38 | 0.996 | Cs 63% |
| 14 | 1.29 to 1.44 | 2.24 | 0.40 | 0.996 | Cs 63% |
| 15 | 1.34 to 1.52 | 2.07 | 0.39 | 0.996 | Cs 62% |
| 16 | 1.43 to 1.53 | 2.10 | 0.27 | 0.995 | Cs 70% |
| 17 | 1.46 to 1.55 | 2.11 | 0.18 | 0.995 | Cs 69% |
| 18 | 1.50 to 1.58 | 2.11 | 0.21 | 0.995 | Cs 70% |
| 19 | 1.52 to 1.62 | 2.01 | 0.21 | 0.995 | Cs 74% |
| 20 | 1.55 to 1.63 | 2.04 | 0.24 | 0.995 | Cs 77% |
| 21 | 1.60 to 1.66 | 1.92 | 0.19 | 0.994 | Cs 71% |
| 22 | 1.61 to 1.70 | 1.97 | 0.21 | 0.994 | Cs 70% |
| 23 | 1.64 to 1.75 | 1.79 | 0.15 | 0.994 | Cs 68% |
| 24 | 1.67 to 1.78 | 1.76 | 0.19 | 0.994 | Cs 65% |
| 25 | 1.69 to 1.81 | 1.80 | 0.20 | 0.994 | Cs 62% |
| 26 | 1.72 to 1.84 | 1.84 | 0.18 | 0.993 | Cs 59% |
| 27 | 1.76 to 1.88 | 1.84 | 0.21 | 0.993 | Cs 50% |
| 28 | 1.84 to 1.90 | 1.95 | 0.27 | 0.993 | Cs 51% |
| 29 | 1.88 to 1.94 | 1.95 | 0.23 | 0.992 | Cs 48% |
| 30 | 1.90 to 1.96 | 1.87 | 0.19 | 0.992 | Cs 44% |
| 31 | 1.92 to 1.99 | 1.92 | 0.25 | 0.992 | Cs 43% |
| 32 | 1.94 to 2.01 | 1.95 | 0.21 | 0.992 | Cs 43% |
| 33 | 1.97 to 2.06 | 1.65 | 0.28 | 0.991 | Cl 42% |
| 34 | 1.99 to 2.07 | 1.70 | 0.24 | 0.991 | Cl 41% |
| 35 | 2.03 to 2.11 | 1.73 | 0.27 | 0.991 | Cl 41% |
| 36 | 2.06 to 2.16 | 1.90 | 0.13 | 0.991 | Cl 43% |
| 37 | 2.09 to 2.18 | 1.91 | 0.17 | 0.990 | Cl 46% |
| 38 | 2.12 to 2.24 | 1.70 | 0.30 | 0.990 | Cl 46% |
| 39 | 2.17 to 2.26 | 1.56 | 0.36 | 0.990 | Cl 49% |
| 40 | 2.20 to 2.38 | 1.66 | 0.31 | 0.989 | Cl 55% |
| 41 | 2.25 to 2.46 | 1.68 | 0.34 | 0.988 | Cl 58% |
| 42 | 2.31 to 2.47 | 1.93 | 0.26 | 0.988 | Cl 68% |
| 43 | 2.34 to 2.56 | 2.04 | 0.29 | 0.987 | Cl 68% |
| 44 | 2.40 to 2.59 | 2.14 | 0.19 | 0.987 | Cl 63% |
| 45 | 2.47 to 2.61 | 2.06 | 0.22 | 0.986 | Cl 63% |
| 46 | 2.52 to 2.65 | 1.94 | 0.19 | 0.986 | Cl 63% |
| 47 | 2.59 to 2.72 | 1.87 | 0.20 | 0.985 | Cl 69% |
| 48 | 2.65 to 2.79 | 1.80 | 0.26 | 0.984 | Cl 66% |
| 49 | 2.73 to 2.81 | 1.66 | 0.21 | 0.984 | Cl 66% |
| 50 | 2.76 to 2.88 | 1.62 | 0.17 | 0.983 | Cl 71% |
| 51 | 2.81 to 2.93 | 1.63 | 0.21 | 0.983 | Cl 68% |
| 52 | 2.87 to 2.98 | 1.68 | 0.15 | 0.982 | Cl 73% |
| 53 | 2.94 to 3.07 | 1.63 | 0.13 | 0.981 | Cl 69% |
| 54 | 2.97 to 3.18 | 1.54 | 0.11 | 0.980 | Cl 73% |
| 55 | 3.05 to 3.23 | 1.53 | 0.10 | 0.979 | Cl 77% |
| 56 | 3.07 to 3.34 | 1.26 | 0.21 | 0.978 | Cl 68% |
| 57 | 3.26 to 3.47 | 1.07 | 0.18 | 0.976 | Cl 66% |
| 58 | 3.30 to 3.49 | 1.05 | 0.17 | 0.976 | Cl 65% |
| 59 | 3.32 to 3.56 | 1.09 | 0.12 | 0.975 | Cl 73% |
| 60 | 3.45 to 3.71 | 1.04 | 0.09 | 0.973 | Cl 64% |
| 61 | 3.55 to 3.78 | 0.83 | 0.09 | 0.972 | Cl 56% |
| 62 | 3.62 to 3.80 | 0.82 | 0.09 | 0.971 | Cl 58% |
| 63 | 3.78 to 3.97 | 0.86 | 0.14 | 0.969 | Cl 61% |
| 64 | 3.82 to 4.00 | 0.74 | 0.06 | 0.969 | Cl 58% |
| 65 | 3.90 to 4.13 | 0.66 | 0.07 | 0.966 | Cl 50% |
| 66 | 4.06 to 4.26 | 0.75 | 0.08 | 0.964 | Cl 55% |
| 67 | 4.16 to 4.33 | 0.66 | 0.07 | 0.962 | Cl 47% |
| 68 | 4.25 to 4.42 | 0.67 | 0.07 | 0.961 | Cl 61% |
| 69 | 4.42 to 4.51 | 0.74 | 0.21 | 0.959 | Cl 95% |
| 70 | 4.44 to 4.52 | 0.80 | 0.18 | 0.958 | Cl 95% |
| 71 | 4.46 to 4.53 | 0.83 | 0.21 | 0.958 | Cl 94% |
| 72 | 4.48 to 4.56 | 0.53 | 0.27 | 0.958 | Cl 89% |
| 73 | 4.51 to 4.57 | 0.44 | 0.32 | 0.957 | Cl 88% |
| 74 | 4.53 to 4.58 | 0.73 | 0.34 | 0.957 | Cl 94% |
| 75 | 4.56 to 4.59 | 0.29 | 0.29 | 0.957 | Cl 93% |
| 76 | 4.60 to 4.75 | 0.59 | 0.06 | 0.954 | Cl 86% |
| 77 | 4.81 to 4.91 | 1.35 | 0.01 | 0.951 | Cl 97% |
| 78 | 4.91 to 5.01 | 1.14 | 0.32 | 0.949 | Cl 94% |
| 79 | 4.96 to 5.05 | 0.91 | 0.31 | 0.948 | Cl 95% |
| 80 | 5.02 to 5.06 | 0.68 | 0.05 | 0.947 | Cl 96% |
| 81 | 5.09 to 5.12 | 0.54 | 0.01 | 0.946 | Cl 93% |
| 82 | 5.11 to 5.14 | 0.56 | 0.03 | 0.946 | Cl 93% |
| 83 | 5.16 to 5.25 | 0.57 | 0.01 | 0.944 | Cl 91% |
| 84 | 5.17 to 5.28 | 0.58 | 0.01 | 0.944 | Cl 89% |
| 85 | 5.27 to 5.35 | 0.67 | 0.01 | 0.942 | Cl 87% |
| 86 | 5.33 to 5.37 | 0.69 | 0.03 | 0.941 | Cl 88% |
| 87 | 5.34 to 5.39 | 0.67 | 0.05 | 0.941 | Cl 88% |
| 88 | 5.35 to 5.41 | 0.66 | 0.06 | 0.940 | Cl 89% |
| 89 | 5.39 to 5.45 | 0.71 | 0.07 | 0.940 | Cl 90% |
| 90 | 5.42 to 5.47 | 0.72 | 0.04 | 0.939 | Cl 88% |
| 91 | 5.48 to 5.61 | 0.71 | 0.07 | 0.937 | Cl 92% |
| 92 | 5.60 to 5.66 | 0.67 | 0.14 | 0.935 | Cl 93% |
| 93 | 5.65 to 5.72 | 0.79 | 0.10 | 0.934 | Cl 93% |
| 94 | 5.67 to 5.74 | 0.80 | 0.11 | 0.933 | Cl 92% |
| 95 | 5.99 to 6.06 | 0.76 | 0.01 | 0.926 | Cl 92% |
| 96 | 6.00 to 6.11 | 0.72 | 0.01 | 0.926 | Cl 90% |
| 97 | 6.33 to 6.47 | 0.79 | 0.13 | 0.917 | Cl 87% |
| 98 | 6.42 to 6.49 | 0.73 | 0.08 | 0.916 | Cl 84% |
| 99 | 6.46 to 6.64 | 0.84 | 0.11 | 0.914 | Cl 87% |
| 100 | 6.53 to 6.67 | 0.89 | 0.07 | 0.911 | Cl 91% |
| 101 | 6.66 to 6.73 | 0.79 | 0.03 | 0.910 | Cl 92% |
| 102 | 6.71 to 6.87 | 0.89 | 0.09 | 0.908 | Cl 93% |
| 103 | 6.80 to 7.01 | 0.90 | 0.05 | 0.904 | Cl 85% |
| 104 | 6.86 to 7.02 | 0.92 | 0.06 | 0.902 | Cl 84% |
| 105 | 7.05 to 7.20 | 0.93 | 0.02 | 0.899 | Cl 81% |
| 106 | 7.09 to 7.24 | 0.91 | 0.02 | 0.898 | Cl 80% |
| 107 | 7.35 to 7.73 | 0.91 | 0.01 | 0.887 | Cl 85% |
| 108 | 7.43 to 7.80 | 0.89 | 0.01 | 0.884 | Cl 85% |
| 109 | 8.19 to 8.30 | 0.08 | 0.02 | 0.867 | Cl 97% |
| 110 | 8.20 to 8.30 | 0.07 | 0.02 | 0.867 | Cl 96% |
| 111 | 8.41 to 8.47 | 0.13 | 0.02 | 0.861 | Cl 95% |
| 112 | 8.43 to 8.48 | 0.14 | 0.02 | 0.860 | Cl 96% |
| 113 | 8.58 to 8.63 | 0.28 | 0.00 | 0.856 | Cl 97% |
| 114 | 8.63 to 8.67 | 0.29 | 0.00 | 0.855 | Cl 97% |
| 115 | 8.70 to 8.89 | 0.27 | 0.03 | 0.850 | Cl 99% |
| 116 | 8.93 to 9.08 | 0.33 | 0.01 | 0.843 | Cl 95% |
| 117 | 9.07 to 9.10 | 0.32 | 0.01 | 0.841 | Cl 94% |
| 118 | 9.08 to 9.14 | 0.33 | 0.02 | 0.841 | Cl 95% |
| 119 | 9.28 to 9.38 | 0.25 | 0.02 | 0.833 | Cl 95% |
| 120 | 9.42 to 9.51 | 0.25 | 0.05 | 0.829 | Cl 75% |
| 121 | 9.48 to 9.56 | 0.22 | 0.05 | 0.827 | Cl 66% |
| 122 | 9.51 to 9.58 | 0.20 | 0.04 | 0.826 | Cl 62% |
| 123 | 9.59 to 9.68 | 0.17 | 0.01 | 0.824 | Cl 55% |
| 124 | 9.63 to 9.80 | 0.17 | 0.01 | 0.822 | Cl 56% |
| 125 | 9.86 to 9.94 | 0.28 | 0.01 | 0.815 | Cl 56% |
| 126 | 9.89 to 9.99 | 0.27 | 0.01 | 0.814 | Cl 55% |
| 127 | 9.93 to 10.09 | 0.31 | 0.04 | 0.811 | Cl 54% |
| 128 | 10.01 to 10.13 | 0.36 | 0.02 | 0.809 | Cl 53% |
| 129 | 10.08 to 10.20 | 0.37 | 0.02 | 0.807 | Cl 54% |
| 130 | 10.11 to 10.26 | 0.37 | 0.03 | 0.805 | Cl 54% |
| 131 | 10.31 to 10.48 | 0.35 | 0.01 | 0.799 | Cl 55% |
| 132 | 10.39 to 10.67 | 0.37 | 0.01 | 0.794 | Cl 56% |

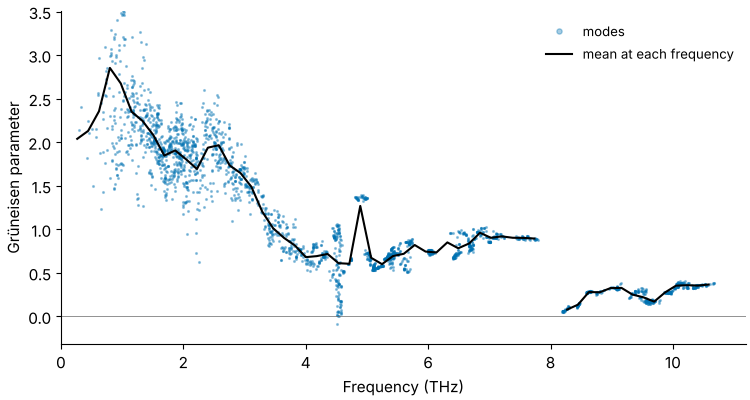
The volume Grüneisen parameters of 2,500 modes of F1 picked at random from the mesh, of which 12 lie outside the plot. A positive one softens as the crystal swells. Modes with a negative one hold 0.1% of the heat capacity at 300 K.

#### Expansion to first order

Warming at a fixed cell builds up a thermal pressure, positive in compression, whose slope with temperature is Σ c·γᵢ/V over the modes, where c is a mode's heat capacity. Letting the cell yield turns that into α = S·Σ c·γ/V. At 300 K, Cv = 2.8278 k per atom and V = 29.365 Å³ per atom, so Cv/V = 1.3296 MPa/K.

| Direction | γ, weighted by heat capacity | Thermal pressure's slope (MPa/K) | α (10⁻⁶/K) |
| --- | --- | --- | --- |
| xx | 1.234 | 1.641 | 40.00 |
| yy | 1.299 | 1.727 | 28.53 |
| zz | 1.172 | 1.559 | 27.47 |
| yz | 0.000 | 0.000 | 0.00 |
| xz | 0.000 | 0.000 | 0.00 |
| xy | 0.000 | 0.000 | 0.00 |

The first three add up to a volume coefficient of 96.0×10⁻⁶/K, and the shears are engineering strains. The tensor's principal values are 27.5, 28.5, 40.0×10⁻⁶/K. Zero-point motion alone swells the static cell by 0.70% in volume. The heat capacity at constant pressure adds T·V·α·C·α, which is 0.1006 k per atom at 300 K.

| T (K) | γ = αBV/Cv | α along a (10⁻⁶/K) | along b | along c | α volume | Volume over the static one (%) | Cp (J/(K mol of atoms)) |
| --- | --- | --- | --- | --- | --- | --- | --- |
| 30 | 2.030 | 15.82 | 11.09 | 11.32 | 38.23 | 0.749 | 5.689 |
| 40 | 1.897 | 21.41 | 14.32 | 14.43 | 50.16 | 0.793 | 7.998 |
| 50 | 1.783 | 25.47 | 16.81 | 16.72 | 59.00 | 0.848 | 10.024 |
| 75 | 1.578 | 31.62 | 21.07 | 20.51 | 73.19 | 1.015 | 14.101 |
| 100 | 1.454 | 34.83 | 23.64 | 22.80 | 81.27 | 1.209 | 17.042 |
| 125 | 1.378 | 36.66 | 25.26 | 24.28 | 86.20 | 1.419 | 19.133 |
| 150 | 1.329 | 37.79 | 26.32 | 25.28 | 89.38 | 1.638 | 20.627 |
| 200 | 1.274 | 39.03 | 27.54 | 26.46 | 93.02 | 2.096 | 22.522 |
| 250 | 1.246 | 39.65 | 28.17 | 27.10 | 94.91 | 2.566 | 23.629 |
| 300 | 1.230 | 40.00 | 28.53 | 27.47 | 96.00 | 3.043 | 24.349 |
| 350 | 1.220 | 40.21 | 28.76 | 27.71 | 96.69 | 3.525 | 24.861 |
| 400 | 1.214 | 40.36 | 28.91 | 27.87 | 97.14 | 4.010 | 25.253 |
| 450 | 1.209 | 40.46 | 29.02 | 27.98 | 97.45 | 4.496 | 25.573 |
| 500 | 1.206 | 40.53 | 29.10 | 28.06 | 97.68 | 4.984 | 25.846 |

Under 30 K the mesh is too coarse for the few modes that count. By 600 K the strain from warming has passed 1.7% in the mean or 3% in one direction, and a theory of first order gives no value.

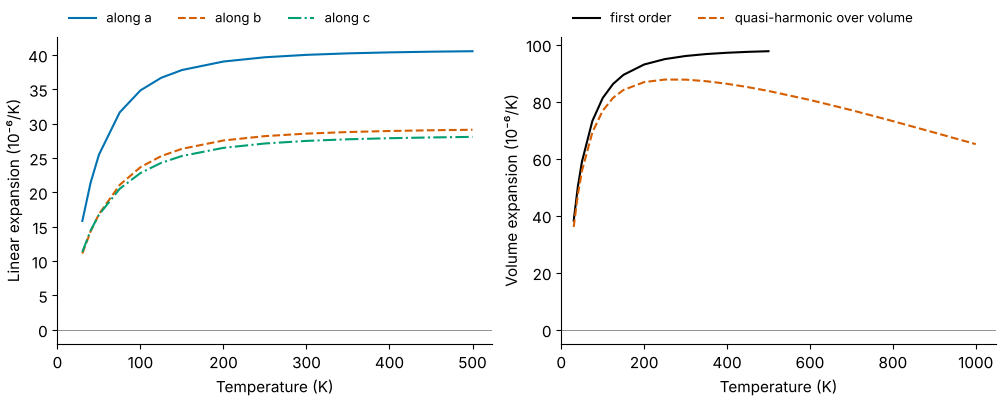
The coefficients of thermal expansion of F1, along the conventional cell's axes to first order (left) and of its volume (right). The first-order curves end before the strain from warming passes 1.7% in the mean or 3% in one direction. The quasi-harmonic curve ends where its least free energy leaves the volumes in the fit, or at 1,000 K.

#### The quasi-harmonic approximation over volume

At each of these volumes the cell's shape and the atoms were relaxed in the static potential, and the phonons were calculated again. Energies are in meV per atom, the static one being measured from the static minimum.

| Change (%) | Volume (Å³/atom) | Static energy | Static pressure (GPa) | Lowest mode (THz) | Mean (THz) | Phonons' free energy at 0 K | 300 K | 600 K | 900 K | In the fit |
| --- | --- | --- | --- | --- | --- | --- | --- | --- | --- | --- |
| −3.5 | 28.337 | 2.09 | 0.681 | 0.19 | 4.701 | 29.16 | −36.47 | −184.15 | −371.61 | yes |
| −2.0 | 28.778 | 0.66 | 0.367 | 0.18 | 4.643 | 28.80 | −37.93 | −187.00 | −375.86 | yes |
| −1.0 | 29.071 | 0.16 | 0.177 | 0.18 | 4.609 | 28.59 | −38.72 | −188.54 | −378.16 | yes |
| 0.0 | 29.365 | 0.00 | 0.000 | 0.18 | 4.573 | 28.37 | −39.67 | −190.40 | −380.94 | yes |
| 1.0 | 29.659 | 0.15 | −0.163 | 0.17 | 4.537 | 28.15 | −40.65 | −192.33 | −383.82 | yes |
| 2.0 | 29.952 | 0.59 | −0.313 | 0.17 | 4.505 | 27.95 | −41.53 | −194.06 | −386.41 | yes |
| 3.5 | 30.393 | 1.74 | −0.516 | 0.17 | 4.458 | 27.66 | −42.90 | −196.74 | −390.41 | yes |
| 5.0 | 30.833 | 3.40 | −0.692 | 0.16 | 4.419 | 27.41 | −43.94 | −198.78 | −393.47 | yes |
| 7.0 | 31.421 | 6.32 | −0.888 | 0.16 | 4.372 | 27.12 | −45.31 | −201.47 | −397.49 | yes |
| 9.5 | 32.155 | 10.83 | −1.071 | 0.15 | 4.326 | 26.83 | −46.64 | −204.07 | −401.37 | yes |

The static energy is fitted by a third-order Birch–Murnaghan curve, which gives the calculated pressures within 0.02 GPa, and the phonons' free energy by a parabola, which misses it at 300 K by at most 0.145 meV per atom. Their sum F is least at the equilibrium volume. There B = V·∂²F/∂V², α = (∂s/∂V)/B with s the entropy, and Cp = Cv + T·V·B·α².

| T (K) | Volume (Å³/atom) | B (GPa) | α volume (10⁻⁶/K) | The same to first order | Cp (J/(K mol of atoms)) |
| --- | --- | --- | --- | --- | --- |
| 0 | 29.5617 | 16.8 | 0.0 | 0.0 | 0.000 |
| 50 | 29.6018 | 16.7 | 55.7 | 59.0 | 10.118 |
| 75 | 29.6486 | 16.6 | 69.2 | 73.2 | 14.179 |
| 100 | 29.7030 | 16.5 | 76.8 | 81.3 | 17.101 |
| 125 | 29.7621 | 16.4 | 81.3 | 86.2 | 19.172 |
| 150 | 29.8242 | 16.3 | 84.1 | 89.4 | 20.644 |
| 200 | 29.9520 | 16.1 | 86.8 | 93.0 | 22.493 |
| 250 | 30.0828 | 15.9 | 87.7 | 94.9 | 23.550 |
| 300 | 30.2154 | 15.8 | 87.7 | 96.0 | 24.214 |
| 350 | 30.3481 | 15.6 | 87.2 | 96.7 | 24.664 |
| 400 | 30.4798 | 15.5 | 86.2 | 97.1 | 24.988 |
| 450 | 30.6106 | 15.4 | 85.1 | 97.5 | 25.232 |
| 500 | 30.7403 | 15.3 | 83.7 | 97.7 | 25.421 |
| 600 | 30.9933 | 15.3 | 80.6 | none | 25.693 |
| 700 | 31.2385 | 15.2 | 77.0 | none | 25.870 |
| 800 | 31.4743 | 15.3 | 73.2 | none | 25.985 |
| 900 | 31.6995 | 15.5 | 69.1 | none | 26.054 |
| 1000 | 31.9123 | 15.7 | 65.1 | none | 26.090 |

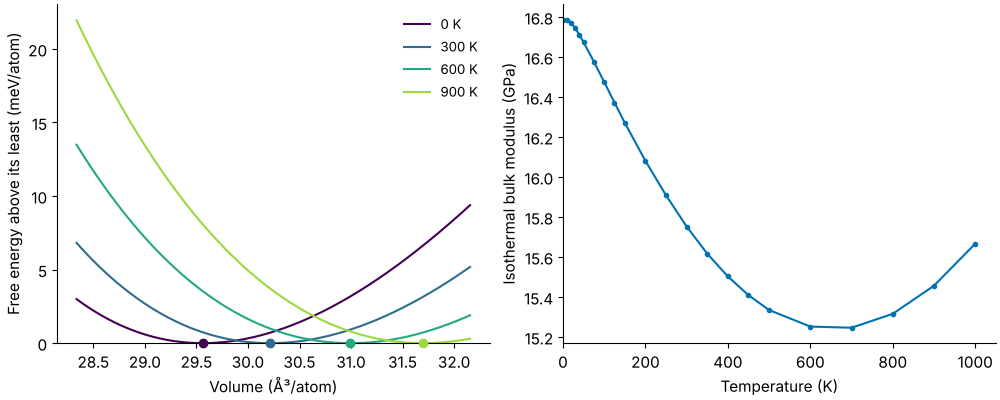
The fitted quasi-harmonic free energy of F1 against volume, each curve measured from its own lowest value, with a dot on each minimum that lies inside the range (left). The bulk modulus is the curvature at the minimum (right).

#### Error bars

The first-order calculation was repeated with a supercell of 88 atoms, a mesh of 8×4×4 and strains of ±1.0%. Its lowest mode is 0.19 THz. At 300 K the two runs give the following.

| Run | α along a (10⁻⁶/K) | along b | along c | α volume | γ = αBV/Cv | Static B (GPa) | Cp (J/(K mol of atoms)) | Entropy (J/(K mol of atoms)) |
| --- | --- | --- | --- | --- | --- | --- | --- | --- |
| Main | 40.00 | 28.53 | 27.47 | 96.00 | 1.23 | 17.04 | 24.35 | 39.21 |
| Repeated | 45.00 | 22.77 | 24.51 | 92.28 | 1.18 | 17.04 | 24.29 | 39.28 |

The fit over volume was repeated without an outer volume.

| Fit | B (GPa) | α volume (10⁻⁶/K) |
| --- | --- | --- |
| All volumes | 15.75 | 87.71 |
| Without the smallest | 16.13 | 86.76 |
| Without the largest | 15.27 | 92.42 |

The potential was tested against r²SCAN+rVV10 in a cell of 44 atoms of F1, at rest and with every atom moved at random by about 0.06 Å along each axis, one way and then the opposite way. The part of the forces that changes sign is harmonic, and the part that keeps its sign is anharmonic.

| Part | DFT's rms force (eV/Å) | The potential's over DFT's, by least squares | Rms miss |
| --- | --- | --- | --- |
| Harmonic | 0.5092 | 1.04 | 5% |
| Anharmonic | 0.1397 | 1.03 | 3% |

Scaling each set of constants to match DFT gives a further row. The expansion goes as the cubic constants over the square of the harmonic ones, γ as their plain ratio, B as the harmonic ones, and the entropy as −1.5R times their logarithm.

| Value | Source | Arithmetic | Change |
| --- | --- | --- | --- |
| Volume expansion, first order (10⁻⁶/K) | supercell, mesh and strain | 92.28 − 96.00 | −3.72 |
| Volume expansion, first order (10⁻⁶/K) | the two theories | 87.71 − 96.00 | −8.29 |
| Volume expansion, first order (10⁻⁶/K) | the potential against DFT | 96.00 × (1.04²/1.03 − 1) | 4.81 |
| Volume expansion, quasi-harmonic over volume (10⁻⁶/K) | the two theories | 96.00 − 87.71 | 8.29 |
| Volume expansion, quasi-harmonic over volume (10⁻⁶/K) | the fit's range | 92.42 − 87.71 | 4.71 |
| Volume expansion, quasi-harmonic over volume (10⁻⁶/K) | the potential against DFT | 87.71 × (1.04²/1.03 − 1) | 4.39 |
| Grüneisen parameter, αBV/Cv | supercell, mesh and strain | 1.18 − 1.23 | −0.05 |
| Grüneisen parameter, αBV/Cv | the two theories | −8.29 × 0.0128, which is BV/Cv in 10⁶ K | −0.11 |
| Grüneisen parameter, αBV/Cv | the potential against DFT | 1.23 × (1.04/1.03 − 1) | 0.01 |
| Cp (J/(K mol of atoms)) | supercell, mesh and strain | 24.29 − 24.35 | −0.06 |
| Cp (J/(K mol of atoms)) | the expansion's bar | 2 × 10.28/96.00 × 0.84, which is Cp − Cv | 0.18 |
| Vibrational entropy (J/(K mol of atoms)) | supercell, mesh and strain | 39.28 − 39.21 | 0.07 |
| Vibrational entropy (J/(K mol of atoms)) | the potential against DFT | 1.5R × ln 1.04 | 0.49 |
| Static bulk modulus (GPa) | supercell, mesh and strain | 17.04 − 17.04 | 0.00 |
| Static bulk modulus (GPa) | the potential against DFT | 17.04 × (1/1.04 − 1) | −0.66 |
| Bulk modulus, quasi-harmonic over volume (GPa) | the fit's range | 15.27 − 15.75 | −0.48 |
| Bulk modulus, quasi-harmonic over volume (GPa) | the potential against DFT | 15.75 × (1/1.04 − 1) | −0.61 |

A value's bar is the root of the sum of the squares of its changes, and at least one in the last place that is printed.

### The polymorph's values

| At 300 K | Value | Error bar | The bar covers |
| --- | --- | --- | --- |
| Volume expansion, first order (10⁻⁶/K) | 96.0 | ±10.3 | supercell, mesh and strain; the two theories; the potential against DFT |
| Volume expansion, quasi-harmonic over volume (10⁻⁶/K) | 87.7 | ±10.5 | the two theories; the fit's range; the potential against DFT |
| Grüneisen parameter, αBV/Cv | 1.23 | ±0.12 | supercell, mesh and strain; the two theories; the potential against DFT |
| Cp (J/(K mol of atoms)) | 24.35 | ±0.19 | supercell, mesh and strain; the expansion's bar |
| Vibrational entropy (J/(K mol of atoms)) | 39.21 | ±0.49 | supercell, mesh and strain; the potential against DFT |
| Static bulk modulus (GPa) | 17.0 | ±0.7 | supercell, mesh and strain; the potential against DFT |
| Bulk modulus, quasi-harmonic over volume (GPa) | 15.8 | ±0.8 | the fit's range; the potential against DFT |
| Cp (J/(g K)) | 0.380 | ±0.003 | supercell, mesh and strain; the expansion's bar |
| Debye temperature of the hot limit, from the mean square frequency (K) | 334 | not calculated | nothing |

The linear expansion of F1 at 300 K, to first order and in 10⁻⁶/K, is:

| Run | Along a | Along b | Along c | Least principal value | Middle | Greatest |
| --- | --- | --- | --- | --- | --- | --- |
| Main | 40.0 | 28.5 | 27.5 | 27.5 | 28.5 | 40.0 |
| Repeated with other settings | 45.0 | 22.8 | 24.5 | 22.8 | 24.5 | 45.0 |

As a test, six supercells were drawn from the harmonic phonons' own distribution of displacements, with zero-point motion. This is the rms force that the harmonic constants miss in them, as a share of the whole, at the first of 100, 300 and 600 K where it passes 40%. A large share need not shift an element's mean frequency much.

| T (K) | All atoms of F1 | Cl | Sr | Rh | Cs |
| --- | --- | --- | --- | --- | --- |
| 300 | 27% | 27% | 31% | 17% | 46% |
| 600 | 41% | 41% | 45% | 27% | 60% |

No bar covers anharmonicity beyond the quasi-harmonic level or the functional's error. The test against DFT enters only as overall ratios of the forces in a fixed cell, and strains nothing, so the potential's error can be far over these bars, most of all in the bulk modulus. In F1 41% of the rms force at 600 K isn't harmonic, so its values at that temperature and above are rough. For Cs in F1 46% of the rms force isn't harmonic at 300 K, so that element's motion is rough from there. No separate long-range electric term is added to the phonons, so the splitting of longitudinal from transverse optical modes is missing at Γ and rough near it. Values above room temperature assume that the phase survives.

## Thermal conductivity of the lattice of polymorph F1

The phonons here are calculated in the learned interatomic potential that was used for the structure search.

Phonons carry heat in two ways. Each mode travels as a particle until it is scattered, which gives κ = Σ c·v·v·τ/V from its heat capacity c, group velocity v and lifetime τ. Where branches lie closer together than their widths, heat also passes between them like a wave. That second part, the coherence, comes from the terms of the Green–Kubo formula that join two different branches at one wave vector, each weighted by a Lorentzian of their difference in frequency with the sum of their widths. It is negligible in simple crystals, but its share grows with temperature, and it can dominate in large or soft cells. Both need the modes' widths, and so the cubic part of the energy.

Polymorph F1's values are those of ordering F1-1 (Pmc2_1, 44 atoms) alone. It stands for 100% of the weight at 300 K, which is its own and that of any other orderings that weren't calculated and are assigned to it. It is periodic, so disorder among the sites isn't included.

### Polymorph F1

The structure (44 atoms in the primitive cell) is at rest in the potential, and its harmonic constants come from a supercell of 176 atoms.

#### How anharmonic it is

Six supercells were drawn at each temperature from the harmonic phonons' own distribution of displacements, with zero-point motion and without modes under 0.3 THz. The measure is the rms of the force that the harmonic constants miss, over the rms of the whole force. Perturbation theory is taken here to be rough where that passes 0.4.

| T (K) | All atoms | Cl | Sr | Rh | Cs |
| --- | --- | --- | --- | --- | --- |
| 100 | 0.172 | 0.177 | 0.260 | 0.129 | 0.259 |
| 300 | 0.268 | 0.271 | 0.307 | 0.172 | 0.459 |
| 600 | 0.409 | 0.405 | 0.449 | 0.265 | 0.602 |

#### Third-order force constants

Each atom of the primitive cell was moved by ±0.03 Å along each axis, together with each atom within 6.85 Å of it, in a supercell of 132 atoms. That took 72,144 supercells. From the force F on a third atom, Φ = −[F(+,+) − F(+,−) − F(−,+) + F(−,−)]/(4h²), where h is the step. The constants were kept for the 46,640 ordered sets of three atoms, the first in the primitive cell, that all lie within that range of one another. They should not depend on the order of the three, and averaging over the orders changed them by 0.94%. They should also sum to zero over any one atom, since moving the whole crystal costs nothing. The cut-off breaks that rule slightly, and restoring it changed them by 0.60%.

#### Widths

A mode decays into two others, or merges with one, at a rate given by the golden rule, and its width is that rate over 2π. The sum runs over a mesh of 112 wave vectors, of which 36 are distinct, with tetrahedra for the conservation of energy. Natural isotopes add a width that doesn't depend on temperature. Widths here are full widths in THz, and a lifetime is τ = 1/(2π × width). These are the optical modes at Γ. The rule fails for a mode that is wider than its frequency, and overstates the isotopes' width in a flat branch. No separate long-range electric term is added to the phonons, so the splitting of longitudinal from transverse optical modes is missing at Γ and rough near it.

| Mode | THz | Width at 100 K | 300 K | 600 K | From isotopes | Lifetime at 300 K (ps) |
| --- | --- | --- | --- | --- | --- | --- |
| 4 | 0.75 | 0.0262 | 0.0829 | 0.1667 | 0.0000 | 1.92 |
| 5 | 0.87 | 0.0160 | 0.0520 | 0.1048 | 0.0000 | 3.06 |
| 6 | 0.88 | 0.0263 | 0.0856 | 0.1726 | 0.0000 | 1.86 |
| 7 | 0.99 | 0.0127 | 0.0419 | 0.0847 | 0.0000 | 3.79 |
| 8 | 1.05 | 0.0202 | 0.0656 | 0.1323 | 0.0000 | 2.43 |
| 9 | 1.05 | 0.0227 | 0.0736 | 0.1483 | 0.0000 | 2.16 |
| 10 | 1.08 | 0.0138 | 0.0470 | 0.0954 | 0.0001 | 3.38 |
| 11 | 1.17 | 0.0247 | 0.0817 | 0.1649 | 0.0000 | 1.95 |
| 12 | 1.18 | 0.0160 | 0.0543 | 0.1099 | 0.0000 | 2.93 |
| 13 | 1.23 | 0.0370 | 0.1204 | 0.2429 | 0.0002 | 1.32 |
| 14 | 1.31 | 0.0213 | 0.0687 | 0.1385 | 0.0000 | 2.32 |
| 15 | 1.42 | 0.0136 | 0.0442 | 0.0891 | 0.0000 | 3.60 |
| 16 | 1.43 | 0.0136 | 0.0446 | 0.0900 | 0.0000 | 3.57 |
| 17 | 1.44 | 0.0433 | 0.1400 | 0.2823 | 0.0002 | 1.13 |
| 18 | 1.48 | 0.0218 | 0.0701 | 0.1412 | 0.0001 | 2.27 |
| 19 | 1.57 | 0.0183 | 0.0604 | 0.1220 | 0.0000 | 2.63 |
| 20 | 1.58 | 0.0125 | 0.0407 | 0.0821 | 0.0000 | 3.91 |
| 21 | 1.64 | 0.0148 | 0.0479 | 0.0966 | 0.0000 | 3.32 |
| 22 | 1.64 | 0.0559 | 0.1794 | 0.3611 | 0.0007 | 0.884 |
| 23 | 1.67 | 0.0162 | 0.0544 | 0.1100 | 0.0000 | 2.93 |
| 24 | 1.67 | 0.0270 | 0.0882 | 0.1780 | 0.0001 | 1.80 |
| 25 | 1.75 | 0.0308 | 0.0992 | 0.1999 | 0.0000 | 1.60 |
| 26 | 1.78 | 0.0260 | 0.0827 | 0.1663 | 0.0000 | 1.92 |
| 27 | 1.80 | 0.0281 | 0.0883 | 0.1774 | 0.0001 | 1.80 |
| 28 | 1.88 | 0.0222 | 0.0742 | 0.1501 | 0.0001 | 2.14 |
| 29 | 1.88 | 0.0190 | 0.0616 | 0.1241 | 0.0004 | 2.57 |
| 30 | 1.91 | 0.0185 | 0.0609 | 0.1230 | 0.0003 | 2.60 |
| 31 | 1.91 | 0.0234 | 0.0772 | 0.1560 | 0.0001 | 2.06 |
| 32 | 1.92 | 0.0249 | 0.0795 | 0.1600 | 0.0003 | 1.99 |
| 33 | 1.99 | 0.0195 | 0.0631 | 0.1273 | 0.0010 | 2.48 |
| 34 | 2.03 | 0.0311 | 0.1022 | 0.2064 | 0.0003 | 1.55 |
| 35 | 2.05 | 0.0265 | 0.0854 | 0.1720 | 0.0004 | 1.86 |
| 36 | 2.05 | 0.0524 | 0.1709 | 0.3446 | 0.0003 | 0.930 |
| 37 | 2.09 | 0.0334 | 0.1087 | 0.2192 | 0.0013 | 1.45 |
| 38 | 2.14 | 0.0298 | 0.0985 | 0.1990 | 0.0007 | 1.60 |
| 39 | 2.18 | 0.0255 | 0.0835 | 0.1686 | 0.0002 | 1.90 |
| 40 | 2.23 | 0.0657 | 0.2166 | 0.4375 | 0.0006 | 0.733 |
| 41 | 2.29 | 0.0529 | 0.1695 | 0.3416 | 0.0005 | 0.937 |
| 42 | 2.30 | 0.0416 | 0.1338 | 0.2695 | 0.0001 | 1.19 |
| 43 | 2.33 | 0.0416 | 0.1322 | 0.2660 | 0.0008 | 1.20 |
| 44 | 2.47 | 0.0428 | 0.1339 | 0.2692 | 0.0012 | 1.18 |
| 45 | 2.52 | 0.0762 | 0.2502 | 0.5051 | 0.0006 | 0.635 |
| 46 | 2.52 | 0.0527 | 0.1675 | 0.3374 | 0.0010 | 0.944 |
| 47 | 2.58 | 0.0812 | 0.2520 | 0.5060 | 0.0012 | 0.629 |
| 48 | 2.75 | 0.0651 | 0.2035 | 0.4090 | 0.0007 | 0.780 |
| 49 | 2.79 | 0.0918 | 0.2812 | 0.5639 | 0.0059 | 0.554 |
| 50 | 2.80 | 0.0906 | 0.2831 | 0.5690 | 0.0040 | 0.554 |
| 51 | 2.88 | 0.0842 | 0.2667 | 0.5368 | 0.0038 | 0.588 |
| 52 | 2.98 | 0.0739 | 0.2312 | 0.4647 | 0.0015 | 0.684 |
| 53 | 3.04 | 0.0733 | 0.2298 | 0.4620 | 0.0006 | 0.691 |
| 54 | 3.09 | 0.0968 | 0.3094 | 0.6236 | 0.0027 | 0.510 |
| 55 | 3.10 | 0.0680 | 0.2078 | 0.4167 | 0.0040 | 0.752 |
| 56 | 3.32 | 0.0820 | 0.2573 | 0.5175 | 0.0012 | 0.616 |
| 57 | 3.37 | 0.0630 | 0.2043 | 0.4126 | 0.0037 | 0.765 |
| 58 | 3.37 | 0.0827 | 0.2691 | 0.5434 | 0.0023 | 0.586 |
| 59 | 3.40 | 0.0667 | 0.2020 | 0.4047 | 0.0014 | 0.782 |
| 60 | 3.64 | 0.0587 | 0.1807 | 0.3628 | 0.0013 | 0.874 |
| 61 | 3.75 | 0.0806 | 0.2476 | 0.4970 | 0.0013 | 0.639 |
| 62 | 3.81 | 0.0971 | 0.2854 | 0.5700 | 0.0031 | 0.552 |
| 63 | 3.81 | 0.0730 | 0.2213 | 0.4437 | 0.0029 | 0.710 |
| 64 | 3.85 | 0.0933 | 0.2777 | 0.5556 | 0.0069 | 0.559 |
| 65 | 3.88 | 0.0576 | 0.1781 | 0.3578 | 0.0013 | 0.887 |
| 66 | 4.29 | 0.1169 | 0.3459 | 0.6915 | 0.0039 | 0.455 |
| 67 | 4.30 | 0.0438 | 0.1317 | 0.2638 | 0.0041 | 1.17 |
| 68 | 4.33 | 0.0704 | 0.2076 | 0.4149 | 0.0016 | 0.761 |
| 69 | 4.42 | 0.1064 | 0.3078 | 0.6138 | 0.0010 | 0.515 |
| 70 | 4.45 | 0.0590 | 0.1725 | 0.3443 | 0.0554 | 0.698 |
| 71 | 4.47 | 0.0970 | 0.2809 | 0.5601 | 0.0127 | 0.542 |
| 72 | 4.47 | 0.0382 | 0.1140 | 0.2281 | 0.0319 | 1.09 |
| 73 | 4.51 | 0.1655 | 0.4804 | 0.9584 | 0.0235 | 0.316 |
| 74 | 4.54 | 0.0734 | 0.2130 | 0.4249 | 0.0429 | 0.622 |
| 75 | 4.58 | 0.1474 | 0.4214 | 0.8393 | 0.0315 | 0.351 |
| 76 | 4.76 | 0.0500 | 0.1534 | 0.3082 | 0.0000 | 1.04 |
| 77 | 4.81 | 0.0462 | 0.1357 | 0.2710 | 0.0000 | 1.17 |
| 78 | 4.94 | 0.0593 | 0.1717 | 0.3424 | 0.0128 | 0.863 |
| 79 | 4.96 | 0.0485 | 0.1447 | 0.2897 | 0.0272 | 0.926 |
| 80 | 5.03 | 0.0506 | 0.1452 | 0.2894 | 0.0975 | 0.656 |
| 81 | 5.10 | 0.0424 | 0.1265 | 0.2532 | 0.1724 | 0.533 |
| 82 | 5.14 | 0.0501 | 0.1422 | 0.2829 | 0.0000 | 1.12 |
| 83 | 5.16 | 0.0257 | 0.0760 | 0.1520 | 0.0134 | 1.78 |
| 84 | 5.17 | 0.0317 | 0.0945 | 0.1891 | 0.0310 | 1.27 |
| 85 | 5.27 | 0.0315 | 0.0921 | 0.1839 | 0.0034 | 1.67 |
| 86 | 5.35 | 0.0380 | 0.1071 | 0.2130 | 0.1029 | 0.758 |
| 87 | 5.38 | 0.0525 | 0.1485 | 0.2954 | 0.1030 | 0.633 |
| 88 | 5.39 | 0.0402 | 0.1215 | 0.2436 | 0.0424 | 0.971 |
| 89 | 5.44 | 0.0462 | 0.1312 | 0.2613 | 0.0962 | 0.700 |
| 90 | 5.44 | 0.0632 | 0.1813 | 0.3612 | 0.0244 | 0.774 |
| 91 | 5.54 | 0.0402 | 0.1133 | 0.2254 | 0.0365 | 1.06 |
| 92 | 5.62 | 0.0378 | 0.1100 | 0.2195 | 0.0068 | 1.36 |
| 93 | 5.68 | 0.0426 | 0.1253 | 0.2504 | 0.0806 | 0.773 |
| 94 | 5.70 | 0.1244 | 0.3456 | 0.6862 | 0.0135 | 0.443 |
| 95 | 6.04 | 0.0862 | 0.2354 | 0.4662 | 0.1078 | 0.464 |
| 96 | 6.11 | 0.0943 | 0.2552 | 0.5051 | 0.0064 | 0.608 |
| 97 | 6.33 | 0.0685 | 0.2072 | 0.4155 | 0.0012 | 0.764 |
| 98 | 6.45 | 0.0886 | 0.2380 | 0.4705 | 0.1146 | 0.451 |
| 99 | 6.54 | 0.1031 | 0.2755 | 0.5444 | 0.0154 | 0.547 |
| 100 | 6.59 | 0.0909 | 0.2681 | 0.5361 | 0.0288 | 0.536 |
| 101 | 6.72 | 0.0466 | 0.1301 | 0.2586 | 0.3411 | 0.338 |
| 102 | 6.73 | 0.0571 | 0.1562 | 0.3097 | 0.1786 | 0.475 |
| 103 | 6.79 | 0.0804 | 0.2309 | 0.4601 | 0.0070 | 0.669 |
| 104 | 6.95 | 0.0514 | 0.1430 | 0.2841 | 0.0293 | 0.924 |
| 105 | 7.05 | 0.0711 | 0.1870 | 0.3690 | 0.0574 | 0.651 |
| 106 | 7.15 | 0.0568 | 0.1540 | 0.3048 | 0.0124 | 0.957 |
| 107 | 7.63 | 0.0855 | 0.2265 | 0.4469 | 0.0537 | 0.568 |
| 108 | 7.81 | 0.1038 | 0.2774 | 0.5477 | 0.0000 | 0.574 |
| 109 | 8.20 | 0.0299 | 0.0789 | 0.1557 | 0.1914 | 0.589 |
| 110 | 8.20 | 0.0193 | 0.0552 | 0.1101 | 0.3111 | 0.434 |
| 111 | 8.47 | 0.0228 | 0.0671 | 0.1343 | 0.1746 | 0.659 |
| 112 | 8.48 | 0.0210 | 0.0608 | 0.1214 | 0.0000 | 2.62 |
| 113 | 8.60 | 0.0278 | 0.0775 | 0.1542 | 0.3512 | 0.371 |
| 114 | 8.68 | 0.0242 | 0.0737 | 0.1481 | 0.0017 | 2.11 |
| 115 | 8.69 | 0.0144 | 0.0426 | 0.0852 | 0.0000 | 3.74 |
| 116 | 9.08 | 0.0266 | 0.0700 | 0.1383 | 0.7769 | 0.188 |
| 117 | 9.09 | 0.0255 | 0.0682 | 0.1349 | 0.1155 | 0.866 |
| 118 | 9.11 | 0.0282 | 0.0744 | 0.1469 | 0.3078 | 0.416 |
| 119 | 9.31 | 0.0170 | 0.0449 | 0.0887 | 0.0754 | 1.32 |
| 120 | 9.50 | 0.0097 | 0.0243 | 0.0476 | 0.0714 | 1.66 |
| 121 | 9.51 | 0.0185 | 0.0469 | 0.0920 | 0.0441 | 1.75 |
| 122 | 9.57 | 0.0175 | 0.0443 | 0.0869 | 0.0226 | 2.38 |
| 123 | 9.58 | 0.0082 | 0.0199 | 0.0388 | 0.0031 | 6.93 |
| 124 | 9.73 | 0.0232 | 0.0580 | 0.1134 | 0.0109 | 2.31 |
| 125 | 9.85 | 0.0079 | 0.0195 | 0.0382 | 0.0000 | 8.15 |
| 126 | 9.88 | 0.0258 | 0.0639 | 0.1249 | 0.1144 | 0.893 |
| 127 | 9.95 | 0.0220 | 0.0549 | 0.1075 | 0.0705 | 1.27 |
| 128 | 10.09 | 0.0165 | 0.0410 | 0.0801 | 0.0732 | 1.39 |
| 129 | 10.14 | 0.0243 | 0.0619 | 0.1214 | 0.0562 | 1.35 |
| 130 | 10.17 | 0.0213 | 0.0538 | 0.1053 | 0.0414 | 1.67 |
| 131 | 10.38 | 0.0144 | 0.0368 | 0.0721 | 0.0315 | 2.33 |
| 132 | 10.59 | 0.0378 | 0.0889 | 0.1725 | 0.0104 | 1.60 |

Over the whole mesh at 300 K, with the branches numbered by frequency and the means weighted by heat capacity:

| Branch | Mean THz | Heat capacity (kJ/(m³ K)) | Mean speed (km/s) | Mean width (THz) | Particle conductivity (mW/(m K)) |
| --- | --- | --- | --- | --- | --- |
| 1 | 0.66 | 10.6 | 0.936 | 0.0321 | 36.6 |
| 2 | 0.71 | 10.6 | 0.946 | 0.0344 | 33.0 |
| 3 | 0.80 | 10.6 | 0.649 | 0.0439 | 21.0 |
| 4 | 0.85 | 10.7 | 0.679 | 0.0455 | 10.5 |
| 5 | 0.94 | 10.7 | 0.553 | 0.0485 | 5.0 |
| 6 | 0.99 | 10.7 | 0.539 | 0.0536 | 4.1 |
| 7 | 1.05 | 10.7 | 0.474 | 0.0564 | 3.4 |
| 8 | 1.09 | 10.7 | 0.403 | 0.0559 | 2.3 |
| 9 | 1.15 | 10.7 | 0.481 | 0.0596 | 2.9 |
| 10 | 1.19 | 10.7 | 0.427 | 0.0580 | 2.5 |
| 11 | 1.26 | 10.6 | 0.364 | 0.0575 | 1.9 |
| 12 | 1.30 | 10.6 | 0.348 | 0.0627 | 1.7 |
| 13 | 1.34 | 10.6 | 0.304 | 0.0650 | 1.3 |
| 14 | 1.38 | 10.6 | 0.313 | 0.0631 | 1.3 |
| 15 | 1.44 | 10.6 | 0.369 | 0.0651 | 1.5 |
| 16 | 1.47 | 10.6 | 0.294 | 0.0588 | 1.0 |
| 17 | 1.51 | 10.6 | 0.242 | 0.0662 | 0.8 |
| 18 | 1.54 | 10.6 | 0.191 | 0.0659 | 0.5 |
| 19 | 1.57 | 10.6 | 0.231 | 0.0641 | 0.7 |
| 20 | 1.59 | 10.6 | 0.229 | 0.0642 | 0.7 |
| 21 | 1.63 | 10.6 | 0.176 | 0.0691 | 0.4 |
| 22 | 1.65 | 10.6 | 0.232 | 0.0760 | 0.7 |
| 23 | 1.68 | 10.6 | 0.210 | 0.0770 | 0.5 |
| 24 | 1.71 | 10.6 | 0.221 | 0.0815 | 0.5 |
| 25 | 1.75 | 10.6 | 0.233 | 0.0809 | 0.6 |
| 26 | 1.77 | 10.6 | 0.224 | 0.0794 | 0.5 |
| 27 | 1.83 | 10.6 | 0.276 | 0.0954 | 0.6 |
| 28 | 1.87 | 10.6 | 0.208 | 0.0919 | 0.4 |
| 29 | 1.91 | 10.6 | 0.153 | 0.0876 | 0.2 |
| 30 | 1.93 | 10.6 | 0.199 | 0.0917 | 0.3 |
| 31 | 1.95 | 10.6 | 0.213 | 0.0991 | 0.3 |
| 32 | 1.98 | 10.6 | 0.203 | 0.0969 | 0.3 |
| 33 | 2.01 | 10.6 | 0.226 | 0.1042 | 0.4 |
| 34 | 2.03 | 10.6 | 0.188 | 0.1027 | 0.3 |
| 35 | 2.07 | 10.6 | 0.218 | 0.1098 | 0.3 |
| 36 | 2.10 | 10.6 | 0.245 | 0.1154 | 0.4 |
| 37 | 2.13 | 10.6 | 0.222 | 0.1167 | 0.3 |
| 38 | 2.17 | 10.6 | 0.275 | 0.1278 | 0.5 |
| 39 | 2.22 | 10.6 | 0.200 | 0.1407 | 0.3 |
| 40 | 2.27 | 10.6 | 0.301 | 0.1669 | 0.4 |
| 41 | 2.34 | 10.6 | 0.349 | 0.1843 | 0.5 |
| 42 | 2.38 | 10.6 | 0.324 | 0.1756 | 0.4 |
| 43 | 2.45 | 10.6 | 0.355 | 0.1764 | 0.5 |
| 44 | 2.49 | 10.5 | 0.287 | 0.1726 | 0.3 |
| 45 | 2.55 | 10.5 | 0.307 | 0.2002 | 0.3 |
| 46 | 2.59 | 10.5 | 0.259 | 0.1985 | 0.3 |
| 47 | 2.66 | 10.5 | 0.205 | 0.2328 | 0.1 |
| 48 | 2.71 | 10.5 | 0.269 | 0.2255 | 0.2 |
| 49 | 2.78 | 10.5 | 0.212 | 0.2379 | 0.2 |
| 50 | 2.82 | 10.5 | 0.279 | 0.2526 | 0.2 |
| 51 | 2.88 | 10.5 | 0.308 | 0.2535 | 0.3 |
| 52 | 2.92 | 10.5 | 0.272 | 0.2633 | 0.2 |
| 53 | 3.00 | 10.5 | 0.221 | 0.2593 | 0.1 |
| 54 | 3.08 | 10.5 | 0.415 | 0.2528 | 0.9 |
| 55 | 3.15 | 10.5 | 0.332 | 0.2627 | 0.4 |
| 56 | 3.21 | 10.5 | 0.401 | 0.2501 | 0.8 |
| 57 | 3.36 | 10.4 | 0.345 | 0.2799 | 0.3 |
| 58 | 3.38 | 10.4 | 0.304 | 0.2689 | 0.2 |
| 59 | 3.46 | 10.4 | 0.375 | 0.2880 | 0.3 |
| 60 | 3.57 | 10.4 | 0.338 | 0.2772 | 0.3 |
| 61 | 3.67 | 10.4 | 0.310 | 0.2573 | 0.3 |
| 62 | 3.73 | 10.4 | 0.302 | 0.2546 | 0.3 |
| 63 | 3.84 | 10.4 | 0.384 | 0.2517 | 0.5 |
| 64 | 3.87 | 10.4 | 0.227 | 0.2394 | 0.2 |
| 65 | 4.04 | 10.3 | 0.302 | 0.2272 | 0.3 |
| 66 | 4.13 | 10.3 | 0.327 | 0.2530 | 0.3 |
| 67 | 4.25 | 10.3 | 0.246 | 0.2148 | 0.2 |
| 68 | 4.32 | 10.3 | 0.312 | 0.2738 | 0.3 |
| 69 | 4.46 | 10.2 | 0.152 | 0.2306 | 0.1 |
| 70 | 4.48 | 10.2 | 0.123 | 0.2795 | 0.0 |
| 71 | 4.50 | 10.2 | 0.107 | 0.2623 | 0.0 |
| 72 | 4.52 | 10.2 | 0.115 | 0.3381 | 0.0 |
| 73 | 4.54 | 10.2 | 0.094 | 0.3511 | 0.0 |
| 74 | 4.55 | 10.2 | 0.076 | 0.3227 | 0.0 |
| 75 | 4.58 | 10.2 | 0.093 | 0.3928 | 0.0 |
| 76 | 4.68 | 10.2 | 0.327 | 0.1910 | 0.5 |
| 77 | 4.86 | 10.2 | 0.184 | 0.1720 | 0.1 |
| 78 | 4.96 | 10.1 | 0.168 | 0.1889 | 0.1 |
| 79 | 5.01 | 10.1 | 0.160 | 0.2059 | 0.1 |
| 80 | 5.04 | 10.1 | 0.061 | 0.2151 | 0.0 |
| 81 | 5.10 | 10.1 | 0.055 | 0.2642 | 0.0 |
| 82 | 5.12 | 10.1 | 0.052 | 0.2616 | 0.0 |
| 83 | 5.20 | 10.1 | 0.117 | 0.1312 | 0.1 |
| 84 | 5.22 | 10.1 | 0.140 | 0.1329 | 0.1 |
| 85 | 5.32 | 10.1 | 0.142 | 0.1414 | 0.1 |
| 86 | 5.35 | 10.1 | 0.067 | 0.1898 | 0.0 |
| 87 | 5.37 | 10.1 | 0.091 | 0.1872 | 0.0 |
| 88 | 5.39 | 10.0 | 0.140 | 0.1899 | 0.1 |
| 89 | 5.41 | 10.0 | 0.085 | 0.1989 | 0.0 |
| 90 | 5.44 | 10.0 | 0.112 | 0.1852 | 0.0 |
| 91 | 5.54 | 10.0 | 0.219 | 0.1848 | 0.2 |
| 92 | 5.63 | 10.0 | 0.165 | 0.2219 | 0.1 |
| 93 | 5.68 | 10.0 | 0.113 | 0.2343 | 0.0 |
| 94 | 5.71 | 10.0 | 0.112 | 0.2099 | 0.0 |
| 95 | 6.02 | 9.9 | 0.087 | 0.3727 | 0.0 |
| 96 | 6.05 | 9.9 | 0.142 | 0.3491 | 0.0 |
| 97 | 6.41 | 9.8 | 0.220 | 0.2802 | 0.2 |
| 98 | 6.45 | 9.8 | 0.158 | 0.3170 | 0.1 |
| 99 | 6.53 | 9.8 | 0.318 | 0.2472 | 0.4 |
| 100 | 6.62 | 9.7 | 0.196 | 0.2747 | 0.1 |
| 101 | 6.70 | 9.7 | 0.096 | 0.2693 | 0.0 |
| 102 | 6.76 | 9.7 | 0.243 | 0.2246 | 0.3 |
| 103 | 6.92 | 9.7 | 0.310 | 0.2378 | 0.3 |
| 104 | 6.97 | 9.6 | 0.230 | 0.3357 | 0.2 |
| 105 | 7.10 | 9.6 | 0.297 | 0.2278 | 0.3 |
| 106 | 7.14 | 9.6 | 0.265 | 0.2100 | 0.4 |
| 107 | 7.56 | 9.5 | 0.532 | 0.2551 | 0.7 |
| 108 | 7.63 | 9.5 | 0.539 | 0.2878 | 0.6 |
| 109 | 8.24 | 9.3 | 0.144 | 0.2413 | 0.1 |
| 110 | 8.24 | 9.3 | 0.145 | 0.2178 | 0.1 |
| 111 | 8.45 | 9.2 | 0.072 | 0.3326 | 0.0 |
| 112 | 8.46 | 9.2 | 0.069 | 0.2906 | 0.0 |
| 113 | 8.61 | 9.1 | 0.102 | 0.3364 | 0.0 |
| 114 | 8.65 | 9.1 | 0.075 | 0.3959 | 0.0 |
| 115 | 8.80 | 9.1 | 0.337 | 0.0924 | 0.8 |
| 116 | 9.01 | 9.0 | 0.302 | 0.1665 | 0.7 |
| 117 | 9.08 | 9.0 | 0.058 | 0.6447 | 0.0 |
| 118 | 9.10 | 9.0 | 0.097 | 0.4214 | 0.0 |
| 119 | 9.34 | 8.9 | 0.189 | 0.1063 | 0.2 |
| 120 | 9.46 | 8.9 | 0.185 | 0.0967 | 0.2 |
| 121 | 9.52 | 8.8 | 0.193 | 0.1086 | 0.2 |
| 122 | 9.55 | 8.8 | 0.158 | 0.1118 | 0.1 |
| 123 | 9.62 | 8.8 | 0.245 | 0.0926 | 0.4 |
| 124 | 9.69 | 8.8 | 0.281 | 0.0754 | 0.7 |
| 125 | 9.90 | 8.7 | 0.147 | 0.1730 | 0.1 |
| 126 | 9.93 | 8.7 | 0.152 | 0.1752 | 0.2 |
| 127 | 10.01 | 8.7 | 0.417 | 0.0918 | 2.8 |
| 128 | 10.08 | 8.6 | 0.172 | 0.1192 | 0.2 |
| 129 | 10.14 | 8.6 | 0.208 | 0.1250 | 0.4 |
| 130 | 10.18 | 8.6 | 0.429 | 0.0913 | 1.7 |
| 131 | 10.39 | 8.5 | 0.461 | 0.0833 | 1.5 |
| 132 | 10.52 | 8.5 | 0.492 | 0.0829 | 1.8 |

The heat capacity comes to 1.33 MJ/(m³ K), and the last column to 0.168 W/(m K). The mean mode moves at 0.26 km/s and has a width of 0.18 THz, against a mean spacing between branches of 10.67/132 = 0.081 THz. Weighted by the particle conductivity, the median speed is 1.13 km/s, the median lifetime 5.1 ps and the median mean free path 5.6 nm.

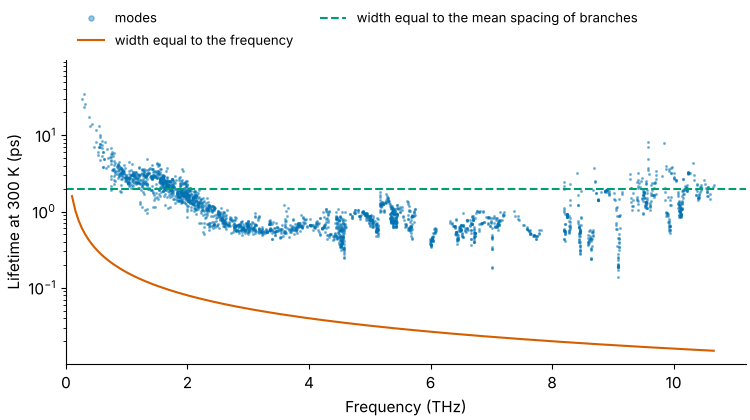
The lifetimes at 300 K of 2,500 modes of F1, picked at random from the mesh's distinct wave vectors. Modes below the dashed line overlap their neighbours, as do some above it where branches crowd. Below the solid line a mode would hardly oscillate, and none of those drawn lies there.

#### The conductivity

Conductivities are in W/(m K). x, y and z are the Cartesian axes in which the conventional cell's unit vectors are a = (−1.000, 0.000, 0.000), b = (0.000, 1.000, 0.000), c = (0.000, 0.000, −1.000).

| T (K) | xx | yy | zz | yz | xz | xy | Mean as particles | Mean between branches | Mean in total | Width ÷ frequency, capped at 100%, mean by heat capacity |
| --- | --- | --- | --- | --- | --- | --- | --- | --- | --- | --- |
| 50 | 1.882 | 0.878 | 0.892 | 0.000 | 0.000 | 0.000 | 1.113 | 0.104 | 1.217 | 0.8% |
| 100 | 0.884 | 0.447 | 0.516 | 0.000 | 0.000 | 0.000 | 0.489 | 0.126 | 0.616 | 1.6% |
| 150 | 0.632 | 0.348 | 0.425 | 0.000 | 0.000 | 0.000 | 0.324 | 0.144 | 0.468 | 2.3% |
| 200 | 0.516 | 0.306 | 0.381 | 0.000 | 0.000 | 0.000 | 0.246 | 0.155 | 0.401 | 3.0% |
| 300 | 0.405 | 0.270 | 0.334 | 0.000 | 0.000 | 0.000 | 0.168 | 0.169 | 0.336 | 4.4% |
| 400 | 0.350 | 0.254 | 0.309 | 0.000 | 0.000 | 0.000 | 0.128 | 0.177 | 0.304 | 5.7% |
| 500 | 0.317 | 0.245 | 0.292 | 0.000 | 0.000 | 0.000 | 0.103 | 0.182 | 0.285 | 7.1% |
| 600 | 0.296 | 0.240 | 0.281 | 0.000 | 0.000 | 0.000 | 0.087 | 0.185 | 0.272 | 8.5% |
| 750 | 0.274 | 0.236 | 0.269 | 0.000 | 0.000 | 0.000 | 0.070 | 0.190 | 0.259 | 10.7% |
| 900 | 0.260 | 0.233 | 0.260 | 0.000 | 0.000 | 0.000 | 0.059 | 0.192 | 0.251 | 12.8% |

At 300 K the principal values are 0.270, 0.334 and 0.405, and the terms between branches give 50% of the mean. From 300 to 600 K the mean goes as T to the power −0.31, where particles with a classical heat capacity would give −1. The value at 50 K hangs on few modes, and is the least sure.

With the heat capacity C, the mean conductivity gives the diffusivity κ/C, which sets how fast a change of temperature spreads, and the effusivity √(κC), which sets how much heat a surface takes up.

| T (K) | κ (W/(m K)) | C (MJ/(m³ K)) | Diffusivity (mm²/s) | Effusivity (W √s/(m² K)) |
| --- | --- | --- | --- | --- |
| 100 | 0.616 | 0.952 | 0.647 | 770 |
| 300 | 0.336 | 1.33 | 0.253 | 670 |
| 600 | 0.272 | 1.39 | 0.196 | 610 |

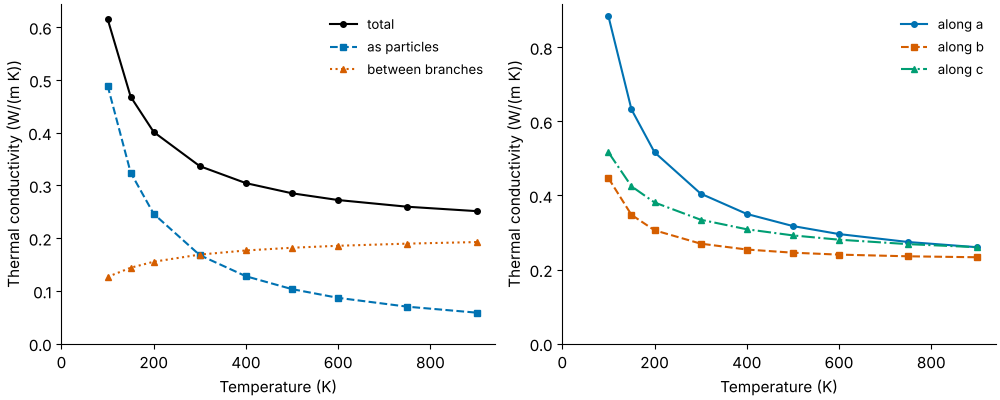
The lattice's thermal conductivity of F1, from the first run (on a mesh, with Lorentzian lines), as the mean over directions with its two parts (left), and in total along the conventional cell's axes (right).

#### Which phonons carry it

| Frequency (THz) | Particle conductivity at 300 K (mW/(m K)) |
| --- | --- |
| 0.00 to 0.53 | 56.4 |
| 0.53 to 1.07 | 57.1 |
| 1.07 to 1.60 | 19.1 |
| 1.60 to 2.14 | 6.8 |
| 2.14 to 2.67 | 3.8 |
| 2.67 to 3.20 | 3.2 |
| 3.20 to 3.74 | 1.6 |
| 3.74 to 4.27 | 1.6 |
| 4.27 to 4.80 | 1.0 |
| 4.80 to 5.34 | 0.6 |
| 5.34 to 5.87 | 0.5 |
| 5.87 to 6.41 | 0.1 |
| 6.41 to 6.94 | 1.2 |
| 6.94 to 7.47 | 1.4 |
| 7.47 to 8.01 | 0.9 |
| 8.01 to 8.54 | 0.2 |
| 8.54 to 9.07 | 1.5 |
| 9.07 to 9.61 | 0.9 |
| 9.61 to 10.14 | 4.4 |
| 10.14 to 10.68 | 5.3 |

| Mean free path up to (nm) | Share of the particle conductivity |
| --- | --- |
| 0.12 | 0.5% |
| 0.24 | 2.8% |
| 0.48 | 9.1% |
| 0.96 | 17.4% |
| 1.9 | 29.7% |
| 3.9 | 44.7% |
| 7.7 | 54.7% |
| 15 | 68.1% |
| 31 | 77.2% |

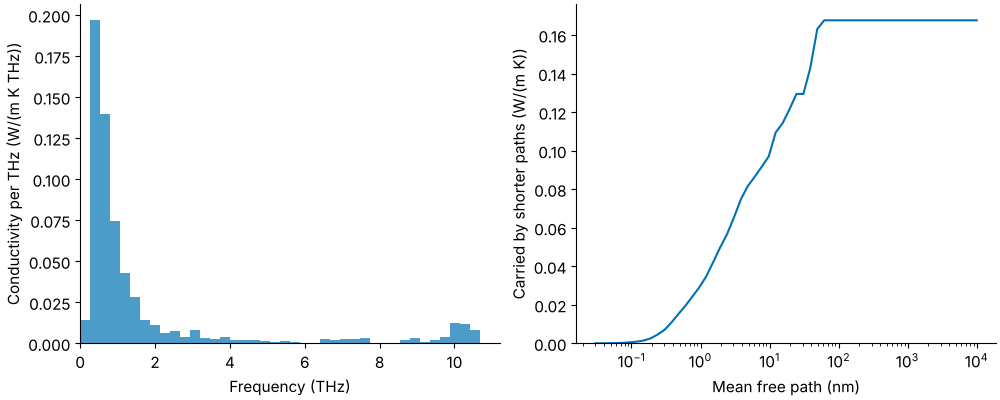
Which phonons of F1 carry the particle part of the conductivity at 300 K, by frequency (left) and accumulated over mean free path (right). Half of it comes from under 0.7 THz, and half from paths shorter than 5.6 nm.

Walls a distance L apart add a rate of about v/L to each mode. This is the mean conductivity with them, taking the terms between branches as unchanged, beside that of an isotopically pure crystal.

| T (K) | Large crystal | L = 10 nm | L = 30 nm | L = 100 nm | L = 1,000 nm | No isotopes |
| --- | --- | --- | --- | --- | --- | --- |
| 100 | 0.616 | 0.307 | 0.394 | 0.488 | 0.593 | 0.629 |
| 300 | 0.336 | 0.269 | 0.296 | 0.318 | 0.334 | 0.347 |
| 600 | 0.272 | 0.247 | 0.259 | 0.267 | 0.272 | 0.276 |

#### Convergence

At 300 K, as means over directions in W/(m K):

| Run | Wave vectors | Range of the constants (Å) | As particles | Between branches | Total |
| --- | --- | --- | --- | --- | --- |
| Main | 112 | 6.85 | 0.168 | 0.169 | 0.336 |
| Coarser mesh | 45 | 6.85 | 0.158 | 0.160 | 0.318 |
| Coarser mesh and shorter range | 45 | 5.60 | 0.161 | 0.160 | 0.321 |

The bar below also uses the test against r²SCAN+rVV10 that was made for the thermal expansion, in which the potential's harmonic forces were 1.04 times DFT's, and its anharmonic ones 1.03 times.

The runs' differences give an error bar on the mean at 300 K. Where the finer mesh gives more, what a mesh misses is taken to go as its spacing. The particle part goes as the harmonic constants to the power 3.5, over the square of the cubic ones, and the coherence roughly as the root of the harmonic ones. Scaling each set to match DFT's forces gives the last two rows.

| Source | Arithmetic | Change (W/(m K)) |
| --- | --- | --- |
| Mesh, carried on to an endless one | (0.336 − 0.318)/(∛(112/45) − 1) | 0.051 |
| Range of the constants | 0.321 − 0.318 | 0.003 |
| The potential against DFT, in the particle part | 0.168 × (1.03²/1.04^3.5 − 1) | −0.013 |
| The potential against DFT, in the coherence | 0.169 × (1/√1.04 − 1) | −0.003 |

The root of the sum of their squares is 0.053 W/(m K).

A finite mesh misses the longest sound waves, and relaxation times treat collisions that keep the crystal momentum as if they resisted the flow. Both tend to make the value too low, and leaving out four-phonon scattering and defects makes it too high.

### The polymorph's values

At 300 K the mean is 0.34 ± 0.05 W/(m K). That bar is the mean's alone, and covers the mesh and the range of the third-order constants, and the potential's difference from DFT. It doesn't cover the harmonic supercell's size, four-phonon scattering, the shift of frequencies with temperature or defects, which may matter more.

At 300 K F1 conducts 0.405, 0.270 and 0.334 W/(m K) along its conventional axes a, b and c. Half of its particle part comes from mean free paths under 5.6 nm, and grains of 30 nm would bring the mean down to 0.296 W/(m K).

A screw axis or glide plane pairs bands on the zone's faces. Where the mesh has points there, their heat can be counted as coherence, so that share may be too high and the particle part too low. The total is hardly affected, but the figures for grains and free paths rest on the particle part. In F1 41% of the rms force at 600 K isn't harmonic, so its values at that temperature and above are rough. For Cs in F1 46% of the rms force isn't harmonic at 300 K, so that element's motion is rough from there. No separate long-range electric term is added to the phonons, so the splitting of longitudinal from transverse optical modes is missing at Γ and rough near it. The values are for a perfect crystal, and assume that the phase survives at each temperature.



## Powder patterns and thermal motion of polymorph F1

DFT here is VASP in r²SCAN+rVV10.

The phonons here are calculated in the learned interatomic potential that was used for the structure search.

A powder pattern is how a laboratory would recognise the phase. The lines' places follow from the cell by Bragg's law, λ = 2d sin θ, and their strengths from the structure factor F = Σ f·exp(−2π² g·U·g)·exp(2πi g·r), summed over the atoms. Here g is the reciprocal vector of length 1/d, r an atom's place, U its tensor of mean square displacements, and f its scattering strength. For X-rays f starts at the atomic number and falls with sin θ/λ, and for neutrons it's a fixed length, which doesn't grow with the atomic number. Both come from standard tables for neutral, natural atoms. The wavelength is set to λ = 1.5406 Å (copper Kα₁) throughout.

Polymorph F1's values are those of ordering F1-1 (Pmc2_1, 44 atoms) alone. It stands for 100% of the weight at 300 K, which is its own and that of any other orderings that weren't calculated and are assigned to it. It is periodic, so disorder among the sites isn't included.

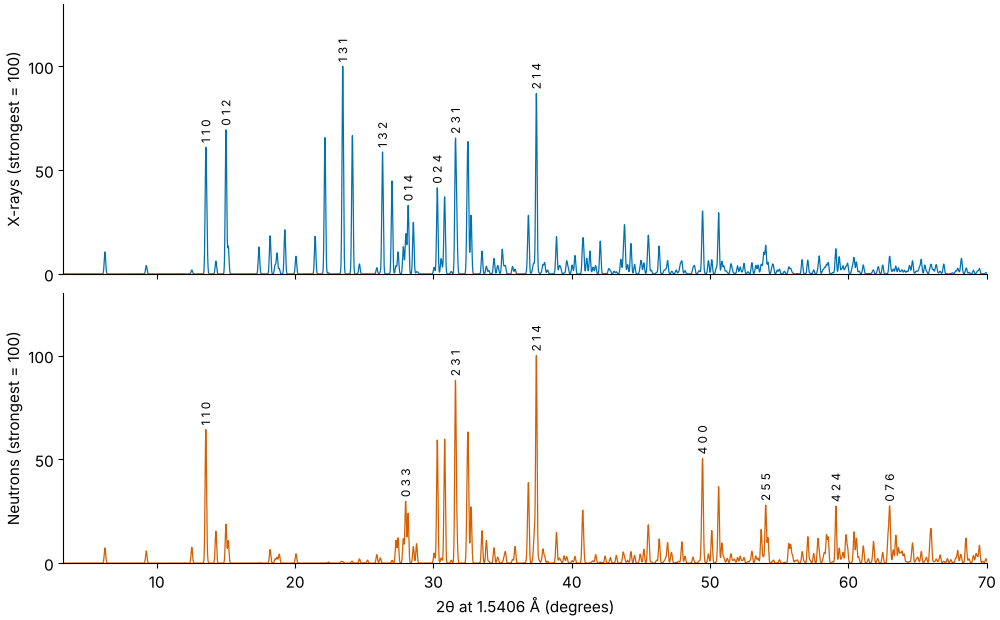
The calculated powder pattern of F1, for X-rays (top) and neutrons (bottom). Lines are given a full width of 0.12°, and some strong peaks are labelled, in the conventional cell of F1, by the reflection that adds the most at their top.

### Polymorph F1

DFT's static cell, in Pmc2_1, has a = 7.275, b = 13.979 and c = 12.873 Å, with α = 90.0°, β = 90.0° and γ = 90.0°. The thermal strain comes from the learned potential's phonons in twelve strained cells. To first order it is the elastic compliance times Σ E·γ/V, where E is a mode's energy with its zero-point part, γ its Grüneisen tensor and V the volume. At 300 K that gives 1.25%, 0.91% and 0.88% along a, b and c. The cell then has a = 7.366, b = 14.107 and c = 12.987 Å, with α = 90.0°, β = 90.0° and γ = 90.0°, which is 3.1% larger in volume. The fractional coordinates are left as DFT's.

#### Thermal motion

An atom of mass m has U = Σ E·e·e*/(m·ω²), averaged over the mesh's wave vectors and summed over the branches, where E is a mode's energy with its zero-point part and e the atom's part of its eigenvector. These come from the learned potential's harmonic phonons, on a mesh of 10×6×6. A finite mesh misses a little of the longest waves' motion. At 300 K the distinct sites have the following, in Å², with B = 8π²U for the mean.

| Element and Wyckoff letter | x | y | z | Least U | Middle | Greatest | Mean U | B |
| --- | --- | --- | --- | --- | --- | --- | --- | --- |
| Cl b | 0.5000 | 0.2322 | 0.0981 | 0.0150 | 0.0277 | 0.0321 | 0.0249 | 1.97 |
| Cl a | 0.0000 | 0.8030 | 0.3091 | 0.0150 | 0.0254 | 0.0328 | 0.0244 | 1.92 |
| Cl c | 0.7257 | 0.6405 | 0.7798 | 0.0164 | 0.0207 | 0.0258 | 0.0210 | 1.66 |
| Cl c | 0.7614 | 0.0153 | 0.7084 | 0.0131 | 0.0173 | 0.0389 | 0.0231 | 1.82 |
| Cl c | 0.7433 | 0.7291 | 0.0575 | 0.0141 | 0.0319 | 0.0484 | 0.0315 | 2.48 |
| Cl a | 0.0000 | 0.8609 | 0.8457 | 0.0137 | 0.0187 | 0.0315 | 0.0213 | 1.68 |
| Cl b | 0.5000 | 0.4470 | 0.7094 | 0.0145 | 0.0248 | 0.0349 | 0.0247 | 1.95 |
| Cl c | 0.2695 | 0.5734 | 0.5268 | 0.0173 | 0.0188 | 0.0362 | 0.0241 | 1.90 |
| Cl c | 0.7715 | 0.9619 | 0.4588 | 0.0137 | 0.0205 | 0.0224 | 0.0189 | 1.49 |
| Sr a | 0.0000 | 0.8825 | 0.0687 | 0.0127 | 0.0158 | 0.0159 | 0.0148 | 1.17 |
| Sr b | 0.5000 | 0.4094 | 0.4701 | 0.0138 | 0.0177 | 0.0209 | 0.0175 | 1.38 |
| Rh a | 0.0000 | 0.9718 | 0.3313 | 0.0099 | 0.0156 | 0.0159 | 0.0138 | 1.09 |
| Rh b | 0.5000 | 0.3917 | 0.1533 | 0.0123 | 0.0148 | 0.0163 | 0.0145 | 1.14 |
| Cs a | 0.0000 | 0.2199 | 0.0948 | 0.0206 | 0.0254 | 0.0284 | 0.0248 | 1.96 |
| Cs b | 0.5000 | 0.2105 | 0.8112 | 0.0258 | 0.0267 | 0.0453 | 0.0326 | 2.58 |
| Cs a | 0.0000 | 0.4354 | 0.7092 | 0.0240 | 0.0244 | 0.0476 | 0.0320 | 2.53 |
| Cs b | 0.5000 | 0.8576 | 0.8520 | 0.0176 | 0.0211 | 0.0256 | 0.0214 | 1.69 |

| T (K) | Mean U of Cl | Mean U of Sr | Mean U of Rh | Mean U of Cs |
| --- | --- | --- | --- | --- |
| 0 | 0.0039 | 0.0021 | 0.0016 | 0.0026 |
| 100 | 0.0088 | 0.0058 | 0.0050 | 0.0095 |
| 200 | 0.0161 | 0.0109 | 0.0095 | 0.0186 |
| 300 | 0.0237 | 0.0161 | 0.0142 | 0.0277 |
| 400 | 0.0314 | 0.0214 | 0.0188 | 0.0369 |
| 600 | 0.0469 | 0.0320 | 0.0281 | 0.0553 |
| 900 | 0.0702 | 0.0480 | 0.0421 | 0.0829 |

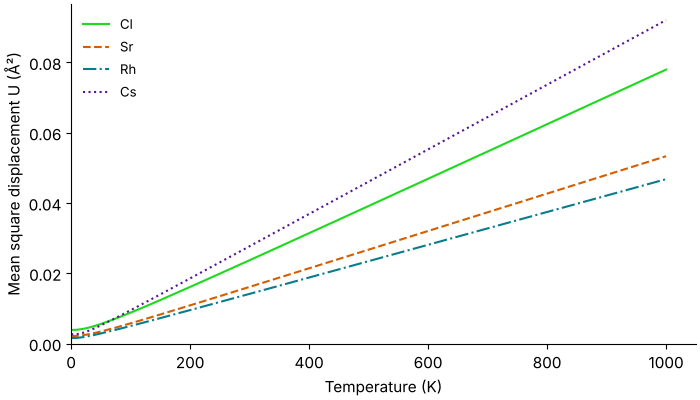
The harmonic mean square displacement along one direction in F1, averaged over directions and over each element's atoms. What remains at 0 K is zero-point motion.

#### The strongest X-ray line, worked through

For 1 3 1, d = 3.7909 Å, so 2θ = 23.45° and sin θ/λ = 0.1319 per Å. Each element's sum is over its atoms in the calculated cell of 44, and holds their phases and thermal factors.

| Element | f (electrons) | Sum, real part | Imaginary part |
| --- | --- | --- | --- |
| Cl | 14.20 | −3.881 | 0.733 |
| Sr | 32.96 | 1.018 | 0.480 |
| Rh | 40.06 | 2.304 | −0.511 |
| Cs | 48.51 | 4.660 | −0.760 |

Adding f times each sum gives |F| = 298.4 electrons. The line's strength is |F|² times the number of equivalent reflections, 8, times the Lorentz and polarisation factor (1 + cos²2θ)/(sin²θ·cos θ) = 45.6. Neutrons have the same form without the factor 1 + cos²2θ.

#### Lines

From 2θ = 3.1° to 70°, 271 distinct reflections reach 1% of the strongest for X-rays or for neutrons. These are the 150 strongest. Reflections that overlap are listed apart.

| h k l | d (Å) | 2θ (°) | Equivalents | X-ray F (electrons) | X-ray strength (strongest = 100) | Neutron F (fm) | Neutron strength (strongest = 100) |
| --- | --- | --- | --- | --- | --- | --- | --- |
| 0 1 0 | 14.1067 | 6.26 | 2 | 50.8 | 10.6 | 16.7 | 7.3 |
| 0 1 1 | 9.5545 | 9.25 | 4 | 32.7 | 4.0 | 15.7 | 5.9 |
| 0 2 0 | 7.0533 | 12.54 | 2 | 43.3 | 1.9 | 34.1 | 7.6 |
| 1 1 0 | 6.5294 | 13.55 | 4 | 179.6 | 55.9 | 75.0 | 63.3 |
| 0 0 2 | 6.4934 | 13.63 | 2 | 127.6 | 14.0 | 25.0 | 3.5 |
| 0 2 1 | 6.1982 | 14.28 | 4 | 63.1 | 6.2 | 39.0 | 15.4 |
| 0 1 2 | 5.8985 | 15.01 | 4 | 221.9 | 69.4 | 45.2 | 18.8 |
| 1 1 1 | 5.8336 | 15.18 | 8 | 69.0 | 13.1 | 24.4 | 10.8 |
| 1 2 0 | 5.0944 | 17.39 | 4 | 111.6 | 13.0 | 5.7 | 0.2 |
| 1 0 2 | 4.8709 | 18.20 | 4 | 139.1 | 18.4 | 32.3 | 6.6 |
| 0 2 2 | 4.7772 | 18.56 | 4 | 68.0 | 4.2 | 18.1 | 2.0 |
| 1 2 1 | 4.7425 | 18.70 | 8 | 74.7 | 10.0 | 15.3 | 2.8 |
| 0 3 0 | 4.7022 | 18.86 | 2 | 77.8 | 2.7 | 38.4 | 4.3 |
| 1 1 2 | 4.6042 | 19.26 | 8 | 112.3 | 21.3 | 2.6 | 0.1 |
| 0 3 1 | 4.4213 | 20.07 | 4 | 104.7 | 8.5 | 29.5 | 4.5 |
| 0 1 3 | 4.1385 | 21.45 | 4 | 163.9 | 18.1 | 2.5 | 0.0 |
| 1 2 2 | 4.0081 | 22.16 | 8 | 228.0 | 65.7 | 3.4 | 0.1 |
| 1 3 1 | 3.7909 | 23.45 | 8 | 298.4 | 100.0 | 9.4 | 0.7 |
| 2 0 0 | 3.6829 | 24.15 | 2 | 498.3 | 65.6 | 15.2 | 0.4 |
| 1 1 3 | 3.6080 | 24.65 | 8 | 69.0 | 4.8 | 17.2 | 2.1 |
| 2 1 1 | 3.4365 | 25.91 | 8 | 57.4 | 3.0 | 25.5 | 4.1 |
| 1 3 2 | 3.3830 | 26.32 | 8 | 258.4 | 58.8 | 2.2 | 0.0 |
| 1 2 3 | 3.2988 | 27.01 | 8 | 231.7 | 44.8 | 15.2 | 1.4 |
| 2 2 0 | 3.2647 | 27.30 | 4 | 97.1 | 3.8 | 61.7 | 10.9 |
| 0 0 4 | 3.2467 | 27.45 | 2 | 229.3 | 10.6 | 92.4 | 12.2 |
| 2 0 2 | 3.2035 | 27.83 | 4 | 182.8 | 13.1 | 64.8 | 11.6 |
| 0 3 3 | 3.1848 | 27.99 | 4 | 160.0 | 9.9 | 104.2 | 29.7 |
| 1 4 0 | 3.1809 | 28.03 | 4 | 165.2 | 10.5 | 1.6 | 0.0 |
| 2 2 1 | 3.1662 | 28.16 | 8 | 85.5 | 5.6 | 56.4 | 17.2 |
| 0 1 4 | 3.1640 | 28.18 | 4 | 269.4 | 27.7 | 51.4 | 7.2 |
| 2 1 2 | 3.1240 | 28.55 | 8 | 183.1 | 24.9 | 38.9 | 8.0 |
| 0 4 2 | 3.0991 | 28.78 | 4 | 52.0 | 1.0 | 60.0 | 9.3 |
| 1 0 4 | 2.9709 | 30.05 | 4 | 98.5 | 3.2 | 45.2 | 4.9 |
| 0 2 4 | 2.9493 | 30.28 | 4 | 356.3 | 41.5 | 158.6 | 59.4 |
| 1 3 3 | 2.9233 | 30.56 | 8 | 104.0 | 6.9 | 22.0 | 2.2 |
| 2 3 0 | 2.8995 | 30.81 | 4 | 339.8 | 36.3 | 161.8 | 59.8 |
| 2 3 1 | 2.8298 | 31.59 | 8 | 320.2 | 61.2 | 140.0 | 85.5 |
| 0 5 0 | 2.8213 | 31.69 | 2 | 396.1 | 23.2 | 120.5 | 15.8 |
| 0 5 1 | 2.7570 | 32.45 | 4 | 345.9 | 33.7 | 127.0 | 33.5 |
| 2 1 3 | 2.7512 | 32.52 | 8 | 287.1 | 46.2 | 105.4 | 45.9 |
| 0 4 3 | 2.7342 | 32.73 | 4 | 307.7 | 26.2 | 112.3 | 25.8 |
| 0 3 4 | 2.6717 | 33.51 | 4 | 204.4 | 11.0 | 89.5 | 15.6 |
| 2 3 2 | 2.6475 | 33.83 | 8 | 85.0 | 3.7 | 53.4 | 11.0 |
| 2 2 3 | 2.6065 | 34.38 | 8 | 122.9 | 7.5 | 44.6 | 7.4 |
| 0 5 2 | 2.5876 | 34.64 | 4 | 120.9 | 3.6 | 37.9 | 2.6 |
| 1 4 3 | 2.5633 | 34.98 | 8 | 156.6 | 11.7 | 8.9 | 0.3 |
| 2 4 0 | 2.5472 | 35.21 | 4 | 123.6 | 3.6 | 54.4 | 5.3 |
| 1 3 4 | 2.5116 | 35.72 | 8 | 88.8 | 3.6 | 22.9 | 1.8 |
| 2 4 1 | 2.4996 | 35.90 | 8 | 71.0 | 2.3 | 48.5 | 8.1 |
| 1 5 2 | 2.4414 | 36.78 | 8 | 63.3 | 1.7 | 36.5 | 4.4 |
| 0 2 5 | 2.4374 | 36.85 | 4 | 198.9 | 8.4 | 86.5 | 12.3 |
| 2 0 4 | 2.4355 | 36.88 | 4 | 309.2 | 20.4 | 127.7 | 26.7 |
| 1 1 5 | 2.4134 | 37.23 | 8 | 94.0 | 3.7 | 27.7 | 2.5 |
| 2 3 3 | 2.4090 | 37.30 | 8 | 79.4 | 2.6 | 63.7 | 13.0 |
| 2 1 4 | 2.4000 | 37.44 | 8 | 459.5 | 87.0 | 177.1 | 100.0 |
| 2 4 2 | 2.3713 | 37.91 | 8 | 102.7 | 4.2 | 46.3 | 6.7 |
| 0 5 3 | 2.3637 | 38.04 | 4 | 163.7 | 5.3 | 46.5 | 3.3 |
| 0 6 1 | 2.3135 | 38.90 | 4 | 306.5 | 17.8 | 97.7 | 14.2 |
| 2 2 4 | 2.3021 | 39.10 | 8 | 94.9 | 3.4 | 27.8 | 2.3 |
| 3 2 1 | 2.2827 | 39.44 | 8 | 36.4 | 0.5 | 35.0 | 3.5 |
| 1 4 4 | 2.2721 | 39.63 | 8 | 113.0 | 4.6 | 31.4 | 2.8 |
| 1 5 3 | 2.2506 | 40.03 | 8 | 110.0 | 4.3 | 20.6 | 1.2 |
| 2 5 0 | 2.2397 | 40.23 | 4 | 223.0 | 8.7 | 6.9 | 0.1 |
| 0 6 2 | 2.2107 | 40.78 | 4 | 258.5 | 11.4 | 127.9 | 22.4 |
| 1 6 1 | 2.2072 | 40.85 | 8 | 98.6 | 3.3 | 46.8 | 6.0 |
| 2 5 1 | 2.2071 | 40.85 | 8 | 145.7 | 7.2 | 17.2 | 0.8 |
| 2 4 3 | 2.1953 | 41.08 | 8 | 150.5 | 7.6 | 5.1 | 0.1 |
| 3 2 2 | 2.1838 | 41.31 | 8 | 182.3 | 11.0 | 6.5 | 0.1 |
| 2 3 4 | 2.1626 | 41.73 | 8 | 96.0 | 3.0 | 37.9 | 3.8 |
| 3 3 1 | 2.1465 | 42.06 | 8 | 223.0 | 15.8 | 15.4 | 0.6 |
| 0 5 4 | 2.1296 | 42.41 | 4 | 38.7 | 0.2 | 51.5 | 3.4 |
| 0 4 5 | 2.0914 | 43.22 | 4 | 82.7 | 1.0 | 55.3 | 3.8 |
| 1 0 6 | 2.0767 | 43.55 | 4 | 219.1 | 7.1 | 14.6 | 0.3 |
| 0 2 6 | 2.0692 | 43.71 | 4 | 170.2 | 4.2 | 63.2 | 4.8 |
| 0 6 3 | 2.0661 | 43.78 | 4 | 274.7 | 11.0 | 30.1 | 1.1 |
| 3 3 2 | 2.0636 | 43.84 | 8 | 232.1 | 15.6 | 25.4 | 1.6 |
| 1 1 6 | 2.0545 | 44.04 | 8 | 125.3 | 4.5 | 23.7 | 1.3 |
| 3 2 3 | 2.0440 | 44.28 | 8 | 224.5 | 14.3 | 48.0 | 5.4 |
| 2 2 5 | 2.0326 | 44.54 | 8 | 128.6 | 4.6 | 40.0 | 3.7 |
| 1 4 5 | 2.0119 | 45.02 | 8 | 143.2 | 5.6 | 10.7 | 0.3 |
| 2 4 4 | 2.0040 | 45.21 | 8 | 140.1 | 5.3 | 53.9 | 6.6 |
| 1 2 6 | 1.9921 | 45.50 | 8 | 125.3 | 4.2 | 8.6 | 0.2 |
| 0 7 1 | 1.9914 | 45.51 | 4 | 219.4 | 6.4 | 95.3 | 10.2 |
| 2 5 3 | 1.9892 | 45.57 | 8 | 173.3 | 8.0 | 57.1 | 7.3 |
| 2 6 1 | 1.9591 | 46.31 | 8 | 207.1 | 11.0 | 31.2 | 2.1 |
| 3 0 4 | 1.9584 | 46.33 | 4 | 141.7 | 2.6 | 94.2 | 9.7 |
| 2 3 5 | 1.9346 | 46.93 | 8 | 160.7 | 6.4 | 68.0 | 9.9 |
| 0 7 2 | 1.9247 | 47.18 | 4 | 38.3 | 0.2 | 58.3 | 3.6 |
| 1 3 6 | 1.8997 | 47.84 | 8 | 137.5 | 4.5 | 13.2 | 0.4 |
| 2 6 2 | 1.8954 | 47.96 | 8 | 158.4 | 5.9 | 70.6 | 10.3 |
| 1 7 2 | 1.8622 | 48.87 | 8 | 129.5 | 3.8 | 15.0 | 0.5 |
| 2 5 4 | 1.8436 | 49.39 | 8 | 85.0 | 1.6 | 60.3 | 7.1 |
| 4 0 0 | 1.8415 | 49.46 | 2 | 718.2 | 28.5 | 301.4 | 44.4 |
| 0 1 7 | 1.8394 | 49.51 | 4 | 123.7 | 1.7 | 63.3 | 3.9 |
| 3 4 3 | 1.8268 | 49.88 | 8 | 156.1 | 5.3 | 26.4 | 1.3 |
| 2 4 5 | 1.8186 | 50.12 | 8 | 179.0 | 6.9 | 90.6 | 15.7 |
| 2 6 3 | 1.8019 | 50.62 | 8 | 366.8 | 28.2 | 137.5 | 35.6 |
| 0 2 7 | 1.7942 | 50.85 | 4 | 241.9 | 6.1 | 101.8 | 9.7 |
| 1 4 6 | 1.7895 | 50.99 | 8 | 136.3 | 3.8 | 38.7 | 2.8 |
| 1 7 3 | 1.7732 | 51.49 | 8 | 143.4 | 4.1 | 47.3 | 4.1 |
| 4 1 2 | 1.7578 | 51.98 | 8 | 140.8 | 3.9 | 39.1 | 2.8 |
| 2 7 1 | 1.7517 | 52.17 | 8 | 130.2 | 3.3 | 43.5 | 3.4 |
| 0 3 7 | 1.7258 | 53.02 | 4 | 239.7 | 5.4 | 80.9 | 5.7 |
| 0 5 6 | 1.7173 | 53.30 | 4 | 197.9 | 3.6 | 57.6 | 2.9 |
| 2 7 2 | 1.7058 | 53.69 | 8 | 154.0 | 4.3 | 97.0 | 16.1 |
| 1 8 1 | 1.7001 | 53.88 | 8 | 213.3 | 8.3 | 25.0 | 1.1 |
| 2 5 5 | 1.6962 | 54.02 | 8 | 259.3 | 12.1 | 125.3 | 26.6 |
| 2 6 4 | 1.6915 | 54.18 | 8 | 176.6 | 5.6 | 84.9 | 12.2 |
| 1 3 7 | 1.6803 | 54.57 | 8 | 138.8 | 3.4 | 29.6 | 1.5 |
| 2 4 6 | 1.6494 | 55.68 | 8 | 136.0 | 3.1 | 75.7 | 9.2 |
| 2 1 7 | 1.6456 | 55.82 | 8 | 121.7 | 2.5 | 73.3 | 8.6 |
| 0 0 8 | 1.6234 | 56.65 | 2 | 306.8 | 3.8 | 116.1 | 5.3 |
| 0 1 8 | 1.6127 | 57.06 | 4 | 185.6 | 2.7 | 125.9 | 12.3 |
| 4 0 4 | 1.6018 | 57.49 | 4 | 153.5 | 1.8 | 72.5 | 4.0 |
| 4 3 3 | 1.5942 | 57.79 | 8 | 85.7 | 1.1 | 82.3 | 10.3 |
| 4 1 4 | 1.5915 | 57.89 | 8 | 199.8 | 6.2 | 38.9 | 2.3 |
| 2 8 1 | 1.5786 | 58.41 | 8 | 167.1 | 4.2 | 93.7 | 13.1 |
| 2 6 5 | 1.5755 | 58.54 | 8 | 181.9 | 5.0 | 83.4 | 10.4 |
| 2 3 7 | 1.5627 | 59.07 | 8 | 188.5 | 5.2 | 42.7 | 2.7 |
| 4 2 4 | 1.5620 | 59.10 | 8 | 225.1 | 7.5 | 131.0 | 25.2 |
| 2 5 6 | 1.5564 | 59.33 | 8 | 178.9 | 4.7 | 55.9 | 4.6 |
| 2 8 2 | 1.5448 | 59.82 | 8 | 142.9 | 2.9 | 94.5 | 12.9 |
| 4 5 0 | 1.5421 | 59.94 | 4 | 264.4 | 5.0 | 99.5 | 7.1 |
| 4 5 1 | 1.5313 | 60.40 | 8 | 228.0 | 7.3 | 102.9 | 15.0 |
| 4 4 3 | 1.5274 | 60.57 | 8 | 203.4 | 5.8 | 92.2 | 12.0 |
| 4 3 4 | 1.5162 | 61.07 | 8 | 134.7 | 2.5 | 73.5 | 7.6 |
| 2 4 7 | 1.4996 | 61.82 | 8 | 88.4 | 1.0 | 80.9 | 9.0 |
| 2 0 8 | 1.4855 | 62.47 | 4 | 257.3 | 4.3 | 87.9 | 5.2 |
| 2 1 8 | 1.4773 | 62.86 | 8 | 38.8 | 0.2 | 96.3 | 12.4 |
| 0 7 6 | 1.4749 | 62.97 | 4 | 276.8 | 4.9 | 157.3 | 16.5 |
| 0 4 8 | 1.4746 | 62.98 | 4 | 135.5 | 1.2 | 97.9 | 6.4 |
| 0 9 3 | 1.4738 | 63.02 | 4 | 143.5 | 1.3 | 84.6 | 4.8 |
| 4 2 5 | 1.4693 | 63.24 | 8 | 135.8 | 2.3 | 69.3 | 6.4 |
| 3 7 3 | 1.4657 | 63.41 | 8 | 144.3 | 2.6 | 65.8 | 5.7 |
| 5 1 0 | 1.4652 | 63.43 | 4 | 142.6 | 1.3 | 110.7 | 8.1 |
| 2 6 6 | 1.4616 | 63.61 | 8 | 92.7 | 1.1 | 54.4 | 3.9 |
| 2 7 5 | 1.4615 | 63.62 | 8 | 122.2 | 1.9 | 51.0 | 3.4 |
| 0 8 5 | 1.4589 | 63.74 | 4 | 100.8 | 0.6 | 77.7 | 4.0 |
| 0 6 7 | 1.4564 | 63.86 | 4 | 161.5 | 1.6 | 79.4 | 4.1 |
| 4 6 1 | 1.4408 | 64.64 | 8 | 215.5 | 5.6 | 82.2 | 8.7 |
| 2 8 4 | 1.4283 | 65.27 | 8 | 153.4 | 2.8 | 52.9 | 3.5 |
| 3 8 1 | 1.4236 | 65.52 | 8 | 189.3 | 4.2 | 25.8 | 0.8 |
| 2 3 8 | 1.4165 | 65.89 | 8 | 134.4 | 2.1 | 78.4 | 7.7 |
| 4 6 2 | 1.4149 | 65.97 | 8 | 178.0 | 3.7 | 104.3 | 13.6 |
| 0 10 1 | 1.4024 | 66.63 | 4 | 116.3 | 0.8 | 74.6 | 3.4 |
| 5 3 1 | 1.3976 | 66.89 | 8 | 198.9 | 4.4 | 26.0 | 0.8 |
| 0 3 9 | 1.3795 | 67.89 | 4 | 211.3 | 2.4 | 98.9 | 5.9 |
| 4 6 3 | 1.3747 | 68.16 | 8 | 208.9 | 4.7 | 31.4 | 1.2 |
| 2 4 8 | 1.3690 | 68.48 | 8 | 33.7 | 0.1 | 79.0 | 7.4 |
| 4 7 1 | 1.3520 | 69.46 | 8 | 159.1 | 2.6 | 81.2 | 7.7 |

### Limits

As a test, six supercells were drawn from the harmonic phonons' own distribution of displacements, with zero-point motion. This is the rms force that the harmonic constants miss in them, as a share of the whole, at the first of 100, 300 and 600 K where it passes 40%. A large share need not shift an element's mean frequency much.

| T (K) | All atoms of F1 | Cl | Sr | Rh | Cs |
| --- | --- | --- | --- | --- | --- |
| 300 | 27% | 27% | 31% | 17% | 46% |
| 600 | 41% | 41% | 45% | 27% | 60% |

Texture, absorption, anomalous scattering and diffuse scattering are left out. Each ordering is periodic, so lines that come only from its order would be weaker, broader or absent in a disordered sample. Neutrons are strongly absorbed by natural Rh, and that absorption is left out. In F1 41% of the rms force at 600 K isn't harmonic, so its values at that temperature and above are rough. For Cs in F1 46% of the rms force isn't harmonic at 300 K, so that element's motion is rough from there. No separate long-range electric term is added to the phonons, so the splitting of longitudinal from transverse optical modes is missing at Γ and rough near it.

## Optical properties of Cs2SrRhCl7 in polymorph F1

Values are for ordering F1-1 (Pmc21) alone. It stands for 100% of this polymorph's weight at 300 K, which includes any orderings that have no DFT of their own.

#### Set-up

The cell has 44 atoms, and these vectors in Å, which fix the axes x, y and z and all fractional coordinates: a₁ = (-7.2749, 0.0000, 0.0000); a₂ = (0.0000, 0.0000, -12.8733); a₃ = (0.0000, -13.9794, 0.0000). The ground state is that of r²SCAN+rVV10 in VASP, at 600 eV on a 3×2×2 mesh, with 376 valence electrons.

```
       N       E                     dE             d eps       ncg     rms          rms(c)
DAV:   1    -0.629744901191E+03   -0.62974E+03   -0.10250E+01  4560   0.969E+00    0.186E+01
DAV:   2    -0.629740967645E+03    0.39335E-02   -0.61142E-01  6195   0.351E+00    0.102E+01
DAV:   3    -0.629738835218E+03    0.21324E-02   -0.21548E-01  5490   0.205E+00    0.115E+00
DAV:   4    -0.629730638783E+03    0.81964E-02   -0.69608E-02  5580   0.147E+00    0.548E-01
DAV:   5    -0.629729729870E+03    0.90891E-03   -0.88131E-03  5760   0.393E-01    0.411E-01
DAV:   6    -0.629729692205E+03    0.37666E-04   -0.19282E-03  6300   0.106E-01    0.309E-01
DAV:   7    -0.629729654355E+03    0.37849E-04   -0.10813E-04  5355   0.514E-02    0.114E-01
DAV:   8    -0.629729637918E+03    0.16438E-04   -0.19333E-04  5370   0.442E-02    0.321E-02
DAV:   9    -0.629729640129E+03   -0.22110E-05   -0.83202E-05  4770   0.240E-02
   1 F= -.62972964E+03 E0= -.62972964E+03  d E =-.213905E-51
```

Its density was then held while many empty bands were found on other meshes. ε₂ is the sum of the squared dipoles of all the vertical transitions at each energy, integrated by tetrahedra, and ε₁ follows from it by the Kramers–Kronig relation. This treats electrons and holes as independent, so it has no excitons, no local fields and no transitions that need a phonon. These are the optical run's main settings.

```
ENCUT = 600
NBANDS = 548
ISMEAR = -5
SIGMA = 0.03
METAGGA = R2SCAN
LUSE_VDW = True
BPARAM = 11.95
CPARAM = 0.0093
ICHARG = 11
LOPTICS = True
OMEGAMAX = 120
NEDOS = 12001
CSHIFT = 1e-06
```

#### Convergence

On the 2×2×2 mesh VASP's real part begins with the static tensor:

```
  frequency dependent      REAL DIELECTRIC FUNCTION (independent particle, no local field effects) density-density
     E(ev)        X           Y           Z          XY          YZ          ZX
    0.000000    3.482797    3.531006    3.534059    0.000000    0.000000    0.000000
```

On the 4×2×2 mesh VASP's real part begins with the static tensor:

```
  frequency dependent      REAL DIELECTRIC FUNCTION (independent particle, no local field effects) density-density
     E(ev)        X           Y           Z          XY          YZ          ZX
    0.000000    3.466720    3.528803    3.536487    0.000000    0.000000    0.000000
```

| Mesh | Distinct points | Bands | Complete to (eV) | Least direct gap (eV) | ε₁(0) along x | Along y | Along z | Mean |
| --- | --- | --- | --- | --- | --- | --- | --- | --- |
| 2×2×2 | 8 | 560 | 21.69 | 1.914 | 3.483 | 3.531 | 3.534 | 3.516 |
| 4×2×2 | 12 | 570 | 22.12 | 1.914 | 3.467 | 3.529 | 3.537 | 3.511 |

A run is complete up to its top band's lowest level, measured from the valence top. VASP rounds the number of bands up to suit its processors, so two meshes can have unlike numbers. The finer mesh is the one used from here on. As a check, the static limit was also summed directly from the dipoles at the mesh's points, as ε = 1 + (8π e²/V) Σ w r²/ΔE, where r² is the squared dipole as a mean over x, y and z, with e² = 14.400 eV Å, V = 1309.19 Å³ and w each point's weight with its spins. That gives 3.512, against 3.511 from VASP. Up to 19 eV, where both runs are complete, this sum is 3.394 on the coarser mesh and 3.385 on the finer. The table shows how this sum and the oscillator strengths build up with the transitions' energy.

| Up to (eV) | ε₁(0) so far | Electrons' worth of strength |
| --- | --- | --- |
| 2 | 1.000 | 0.00 |
| 3 | 1.020 | 0.13 |
| 4 | 1.260 | 3.25 |
| 5 | 1.464 | 6.86 |
| 6 | 1.757 | 15.19 |
| 7 | 1.811 | 17.40 |
| 8 | 1.950 | 24.99 |
| 9 | 2.176 | 40.55 |
| 10 | 2.368 | 56.94 |
| 12 | 2.686 | 93.41 |
| 14 | 2.981 | 140.80 |
| 16 | 3.242 | 196.07 |
| 18 | 3.352 | 225.58 |
| 20 | 3.410 | 245.47 |
| 22 | 3.445 | 259.82 |
| 24 | 3.481 | 278.08 |
| 26 | 3.497 | 287.52 |
| 28 | 3.503 | 291.73 |
| 30 | 3.506 | 294.11 |
| all | 3.512 | 304.20 |

A complete set of bands would give about the cell's 376 electrons, so 72 are missing, all in transitions above 22.12 eV. One electron's strength at the energy ΔE adds (4π e² ħ²/mV)/ΔE² = 1.05 eV²/ΔE² to the static permittivity. So the permittivity here is too low, by at most 72 × 1.05/22.12² = 0.15, and by less as far as those transitions lie higher.

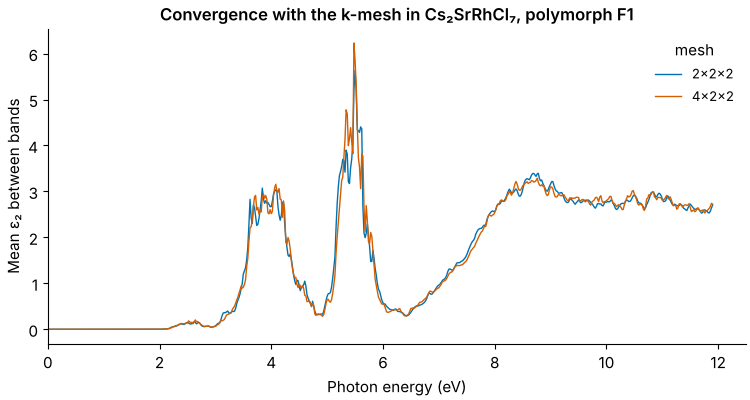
The mean ε₂ of transitions between bands on each k-mesh, as calculated, with no shift and no further smoothing.

#### The gap

The band edges were sought on the finer mesh and in a further run at the held density, at Γ and at the band edges' own points. These are VASP's levels in eV round the gap, where the edges and the least direct gap lie.

```
 k-point     1 :       0.5000    0.0000    0.0000
  band No.  band energies     occupation
    187       1.2020      2.00000
    188       1.4040      2.00000
    189       3.3177      0.00000
    190       3.3937      0.00000
```

So r²SCAN+rVV10 has the valence top at (0.5, 0, 0) and the conduction bottom at (0.5, 0, 0), and its gap is 3.3177 − 1.4040 = 1.914 eV. The least direct gap is 1.914 eV, at (0.5, 0, 0).

A semilocal functional tends to make gaps too narrow, so the levels were calculated again in the hybrid HSE06. A gap needs fewer k-points than a spectrum does. It was run at 500 eV on a 3×2×2 mesh, with the band edges' own points added at no weight where the mesh lacks them. r²SCAN was run first with the same settings and no rVV10, to give the starting orbitals and a gap to compare with.

```
 k-point     6 :       0.3333    0.0000    0.5000
  band No.  band energies     occupation
    187       1.2034      2.00000
    188       1.3880      2.00000
    189       3.4183      0.00000
    190       3.4950      0.00000
 k-point     2 :       0.3333    0.0000    0.0000
  band No.  band energies     occupation
    187       1.2175      2.00000
    188       1.3874      2.00000
    189       3.4129      0.00000
    190       3.5033      0.00000
```

Its gap is 3.4129 − 1.3880 = 2.025 eV, and its least direct gap among these few points 2.026 eV. The hybrid then took these settings and cycles.

```
ENCUT = 500
NBANDS = 210
GGA = PE
LHFCALC = True
HFSCREEN = 0.20787
PRECFOCK = Fast
```

```
       N       E                     dE             d eps       ncg     rms          rms(c)
DAV:   1    -0.229234483298E+03   -0.22923E+03   -0.59339E+00  3870   0.984E+00    0.347E+01
DAV:   2    -0.229292166483E+03   -0.57683E-01   -0.57874E-01  4995   0.266E+00    0.300E+01
DAV:   3    -0.229295900992E+03   -0.37345E-02   -0.55127E-02  5505   0.860E-01    0.246E+01
DAV:   4    -0.229294854590E+03    0.10464E-02   -0.62864E-03  4005   0.247E-01    0.190E+01
DAV:   5    -0.229293549230E+03    0.13054E-02   -0.17565E-03  2355   0.215E-01    0.145E+01
DAV:   6    -0.229293295702E+03    0.25353E-03   -0.20634E-03  2535   0.162E-01    0.111E+01
DAV:   7    -0.229293272029E+03    0.23673E-04   -0.81582E-04  2040   0.132E-01
   1 F= -.22929327E+03 E0= -.22929327E+03  d E =-.125830E-51
```

These are its levels at every point that was run.

```
 k-point     1 :       0.0000    0.0000    0.0000
  band No.  band energies     occupation
    187       0.3290      2.00000
    188       0.3610      2.00000
    189       3.9534      0.00000
    190       4.1330      0.00000
 k-point     2 :       0.3333    0.0000    0.0000
  band No.  band energies     occupation
    187       0.3091      2.00000
    188       0.4782      2.00000
    189       3.8820      0.00000
    190       3.9526      0.00000
 k-point     3 :       0.0000    0.5000    0.0000
  band No.  band energies     occupation
    187       0.3272      2.00000
    188       0.3272      2.00000
    189       4.0609      0.00000
    190       4.0609      0.00000
 k-point     4 :       0.3333    0.5000    0.0000
  band No.  band energies     occupation
    187       0.3911      2.00000
    188       0.3911      2.00000
    189       3.9319      0.00000
    190       3.9319      0.00000
 k-point     5 :       0.0000    0.0000    0.5000
  band No.  band energies     occupation
    187       0.3375      2.00000
    188       0.3641      2.00000
    189       3.9455      0.00000
    190       4.1008      0.00000
 k-point     6 :       0.3333    0.0000    0.5000
  band No.  band energies     occupation
    187       0.2923      2.00000
    188       0.4789      2.00000
    189       3.8897      0.00000
    190       3.9432      0.00000
 k-point     7 :       0.0000    0.5000    0.5000
  band No.  band energies     occupation
    187       0.3268      2.00000
    188       0.3268      2.00000
    189       4.0368      0.00000
    190       4.0368      0.00000
 k-point     8 :       0.3333    0.5000    0.5000
  band No.  band energies     occupation
    187       0.3920      2.00000
    188       0.3920      2.00000
    189       3.9325      0.00000
    190       3.9325      0.00000
```

The valence top lies at (0.333, 0, 0.5) and the conduction bottom at (0.333, 0, 0), so the gap is 3.8820 − 0.4789 = 3.403 eV. Among these points the least direct gap is 3.404 eV, at (0.333, 0, 0). At the same settings the hybrid thus changes the gap by +1.378 eV. Those settings, with no rVV10, a lower cutoff and fewer points, take the gap from r²SCAN+rVV10's 1.914 to 2.025 eV, which no error bar here covers. Against the gap of the spectrum's own bands, HSE06's lies 3.4031 − 1.9137 = 1.4894 eV higher. Moving all their empty levels up by that puts their least direct gap at 1.914 + 1.489 = 3.40 eV.

For an error bar both were run again on a 2×1×1 mesh. First r²SCAN, then HSE06:

```
 k-point     2 :       0.5000    0.0000    0.0000
  band No.  band energies     occupation
    187       1.2175      2.00000
    188       1.4167      2.00000
    189       3.3487      0.00000
    190       3.4249      0.00000
```

```
 k-point     2 :       0.5000    0.0000    0.0000
  band No.  band energies     occupation
    187       0.3046      2.00000
    188       0.5087      2.00000
    189       3.8112      0.00000
    190       3.8694      0.00000
```

Here the gaps are 3.3487 − 1.4167 = 1.932 eV and 3.8112 − 0.5087 = 3.302 eV, so the hybrid's change is +1.371 eV. HSE06's gaps on the two meshes differ by |3.4031 − 3.3025| = 0.1006 eV.

Heavy atoms' orbitals make up part of the band edges, so r²SCAN was also run with spinors and spin–orbit coupling, self-consistently on a 2×1×1 mesh with the band edges' own points added. Without the coupling it gave edges that are already printed above. These are the edges with it, where each level holds one electron.

```
 k-point     2 :       0.5000    0.0000    0.0000
  band No.  band energies     occupation
    373       1.2791      1.00000
    374       1.2791      1.00000
    375       1.4465      1.00000
    376       1.4465      1.00000
    377       3.3517      0.00000
    378       3.3517      0.00000
    379       3.4280      0.00000
    380       3.4280      0.00000
```

The gap goes from 3.3487 − 1.4167 = 1.932 eV to 3.3517 − 1.4465 = 1.905 eV, a change of -0.027 eV. Added to HSE06's gap, that gives 3.38 eV. The spectrum below leaves the coupling out.

#### Which transitions are allowed

A transition's oscillator strength along an axis is f = ΔE |r|² / (ħ²/2m), with r the dipole between its two states, read from VASP's file WAVEDER. It is added up over degenerate levels, for one spin. ħ²/2m is 3.810 eV Å². Here and below, physical constants are CODATA's. V1 is the highest filled band and C1 the lowest empty one. Here a transition counts as allowed if f reaches 0.05 along some axis, as forbidden if it stays under 0.001, and as weak in between. These are the lowest at the points of the further run, among those from at most the 11 highest filled bands to at most the 7 lowest empty ones, with r²SCAN+rVV10's own energies.

At (0.5, 0, 0):

| ΔE (eV) | From | To | r² along x, y, z (Å²) | f along x | f along y | f along z | Kind |
| --- | --- | --- | --- | --- | --- | --- | --- |
| 1.914 | V1 (Rh d 76% and Cl p 22%) | C1 (Rh d 75% and Cl p 22%) | 0.0000, 0.0000, 0.0002 | 0.0000 | 0.0000 | 0.0001 | forbidden |
| 1.990 | V1 (Rh d 76% and Cl p 22%) | C2 (Rh d 77% and Cl p 19%) | 0.0001, 0.0000, 0.0000 | 0.0001 | 0.0000 | 0.0000 | forbidden |
| 2.028 | V1 (Rh d 76% and Cl p 22%) | C3 (Rh d 74% and Cl p 23%) | 0.0000, 0.0002, 0.0000 | 0.0000 | 0.0001 | 0.0000 | forbidden |
| 2.116 | V2 (Rh d 78% and Cl p 21%) | C1 (Rh d 75% and Cl p 22%) | 0.0000, 0.0000, 0.0000 | 0.0000 | 0.0000 | 0.0000 | forbidden |
| 2.122 | V3+4 (Rh d 78% and Cl p 21%) | C1 (Rh d 75% and Cl p 22%) | 0.0000, 0.0011, 0.0074 | 0.0000 | 0.0006 | 0.0041 | weak |
| 2.192 | V2 (Rh d 78% and Cl p 21%) | C2 (Rh d 77% and Cl p 19%) | 0.0000, 0.0001, 0.0000 | 0.0000 | 0.0001 | 0.0000 | forbidden |
| 2.198 | V3+4 (Rh d 78% and Cl p 21%) | C2 (Rh d 77% and Cl p 19%) | 0.0062, 0.0000, 0.0000 | 0.0036 | 0.0000 | 0.0000 | weak |
| 2.199 | V5 (Rh d 79% and Cl p 19%) | C1 (Rh d 75% and Cl p 22%) | 0.0128, 0.0000, 0.0000 | 0.0074 | 0.0000 | 0.0000 | weak |
| 2.230 | V2 (Rh d 78% and Cl p 21%) | C3 (Rh d 74% and Cl p 23%) | 0.0029, 0.0000, 0.0000 | 0.0017 | 0.0000 | 0.0000 | weak |
| 2.231 | V6 (Rh d 80% and Cl p 19%) | C1 (Rh d 75% and Cl p 22%) | 0.0009, 0.0000, 0.0000 | 0.0005 | 0.0000 | 0.0000 | forbidden |
| 2.237 | V3+4 (Rh d 78% and Cl p 21%) | C3 (Rh d 74% and Cl p 23%) | 0.0000, 0.0009, 0.0063 | 0.0000 | 0.0005 | 0.0037 | weak |
| 2.238 | V7 (Rh d 80% and Cl p 19%) | C1 (Rh d 75% and Cl p 22%) | 0.0000, 0.0000, 0.0036 | 0.0000 | 0.0000 | 0.0021 | weak |

At (0.333, 0, 0.5):

| ΔE (eV) | From | To | r² along x, y, z (Å²) | f along x | f along y | f along z | Kind |
| --- | --- | --- | --- | --- | --- | --- | --- |
| 2.016 | V1 (Rh d 76% and Cl p 22%) | C1 (Rh d 74% and Cl p 23%) | 0.0000, 0.0002, 0.0000 | 0.0000 | 0.0001 | 0.0000 | forbidden |
| 2.092 | V1 (Rh d 76% and Cl p 22%) | C2 (Rh d 76% and Cl p 21%) | 0.0004, 0.0000, 0.0008 | 0.0002 | 0.0000 | 0.0005 | forbidden |
| 2.102 | V1 (Rh d 76% and Cl p 22%) | C3 (Rh d 73% and Cl p 24%) | 0.0002, 0.0000, 0.0001 | 0.0001 | 0.0000 | 0.0001 | forbidden |
| 2.202 | V2 (Rh d 78% and Cl p 21%) | C1 (Rh d 74% and Cl p 23%) | 0.0000, 0.0013, 0.0000 | 0.0000 | 0.0008 | 0.0000 | forbidden |
| 2.207 | V3 (Rh d 78% and Cl p 20%) | C1 (Rh d 74% and Cl p 23%) | 0.0065, 0.0000, 0.0014 | 0.0038 | 0.0000 | 0.0008 | weak |
| 2.216 | V4 (Rh d 79% and Cl p 20%) | C1 (Rh d 74% and Cl p 23%) | 0.0001, 0.0000, 0.0041 | 0.0000 | 0.0000 | 0.0024 | weak |
| 2.236 | V5 (Rh d 79% and Cl p 20%) | C1 (Rh d 74% and Cl p 23%) | 0.0000, 0.0060, 0.0000 | 0.0000 | 0.0035 | 0.0000 | weak |
| 2.251 | V1 (Rh d 76% and Cl p 22%) | C4 (Rh d 72% and Cl p 24%) | 0.0000, 0.0011, 0.0000 | 0.0000 | 0.0006 | 0.0000 | forbidden |
| 2.277 | V6 (Rh d 78% and Cl p 20%) | C1 (Rh d 74% and Cl p 23%) | 0.0000, 0.0017, 0.0000 | 0.0000 | 0.0010 | 0.0000 | weak |
| 2.278 | V2 (Rh d 78% and Cl p 21%) | C2 (Rh d 76% and Cl p 21%) | 0.0059, 0.0000, 0.0004 | 0.0036 | 0.0000 | 0.0002 | weak |
| 2.283 | V3 (Rh d 78% and Cl p 20%) | C2 (Rh d 76% and Cl p 21%) | 0.0000, 0.0001, 0.0000 | 0.0000 | 0.0001 | 0.0000 | forbidden |
| 2.288 | V2 (Rh d 78% and Cl p 21%) | C3 (Rh d 73% and Cl p 24%) | 0.0027, 0.0000, 0.0019 | 0.0016 | 0.0000 | 0.0011 | weak |

At (0.333, 0, 0):

| ΔE (eV) | From | To | r² along x, y, z (Å²) | f along x | f along y | f along z | Kind |
| --- | --- | --- | --- | --- | --- | --- | --- |
| 2.011 | V1 (Rh d 76% and Cl p 22%) | C1 (Rh d 74% and Cl p 23%) | 0.0001, 0.0000, 0.0002 | 0.0001 | 0.0000 | 0.0001 | forbidden |
| 2.101 | V1 (Rh d 76% and Cl p 22%) | C2 (Rh d 76% and Cl p 21%) | 0.0001, 0.0000, 0.0004 | 0.0001 | 0.0000 | 0.0002 | forbidden |
| 2.111 | V1 (Rh d 76% and Cl p 22%) | C3 (Rh d 73% and Cl p 24%) | 0.0000, 0.0001, 0.0000 | 0.0000 | 0.0000 | 0.0000 | forbidden |
| 2.182 | V2 (Rh d 78% and Cl p 21%) | C1 (Rh d 74% and Cl p 23%) | 0.0000, 0.0000, 0.0000 | 0.0000 | 0.0000 | 0.0000 | forbidden |
| 2.185 | V3 (Rh d 77% and Cl p 22%) | C1 (Rh d 74% and Cl p 23%) | 0.0036, 0.0000, 0.0052 | 0.0021 | 0.0000 | 0.0030 | weak |
| 2.192 | V4 (Rh d 78% and Cl p 21%) | C1 (Rh d 74% and Cl p 23%) | 0.0000, 0.0013, 0.0000 | 0.0000 | 0.0007 | 0.0000 | forbidden |
| 2.246 | V5 (Rh d 80% and Cl p 19%) | C1 (Rh d 74% and Cl p 23%) | 0.0011, 0.0000, 0.0004 | 0.0006 | 0.0000 | 0.0002 | forbidden |
| 2.257 | V1 (Rh d 76% and Cl p 22%) | C4 (Rh d 72% and Cl p 24%) | 0.0000, 0.0004, 0.0000 | 0.0000 | 0.0003 | 0.0000 | forbidden |
| 2.273 | V2 (Rh d 78% and Cl p 21%) | C2 (Rh d 76% and Cl p 21%) | 0.0000, 0.0004, 0.0000 | 0.0000 | 0.0002 | 0.0000 | forbidden |
| 2.276 | V3 (Rh d 77% and Cl p 22%) | C2 (Rh d 76% and Cl p 21%) | 0.0042, 0.0000, 0.0001 | 0.0025 | 0.0000 | 0.0000 | weak |
| 2.280 | V6 (Rh d 78% and Cl p 21%) | C1 (Rh d 74% and Cl p 23%) | 0.0078, 0.0000, 0.0016 | 0.0047 | 0.0000 | 0.0009 | weak |
| 2.282 | V2 (Rh d 78% and Cl p 21%) | C3 (Rh d 73% and Cl p 24%) | 0.0023, 0.0000, 0.0003 | 0.0014 | 0.0000 | 0.0002 | weak |

At Γ:

| ΔE (eV) | From | To | r² along x, y, z (Å²) | f along x | f along y | f along z | Kind |
| --- | --- | --- | --- | --- | --- | --- | --- |
| 2.208 | V1 (Rh d 78% and Cl p 20%) | C1 (Rh d 74% and Cl p 22%) | 0.0000, 0.0038, 0.0000 | 0.0000 | 0.0022 | 0.0000 | weak |
| 2.241 | V2 (Rh d 77% and Cl p 21%) | C1 (Rh d 74% and Cl p 22%) | 0.0000, 0.0000, 0.0000 | 0.0000 | 0.0000 | 0.0000 | forbidden |
| 2.259 | V3 (Rh d 77% and Cl p 21%) | C1 (Rh d 74% and Cl p 22%) | 0.0032, 0.0000, 0.0000 | 0.0019 | 0.0000 | 0.0000 | weak |
| 2.273 | V4 (Rh d 77% and Cl p 21%) | C1 (Rh d 74% and Cl p 22%) | 0.0000, 0.0065, 0.0000 | 0.0000 | 0.0039 | 0.0000 | weak |
| 2.292 | V5 (Rh d 77% and Cl p 21%) | C1 (Rh d 74% and Cl p 22%) | 0.0001, 0.0000, 0.0000 | 0.0000 | 0.0000 | 0.0000 | forbidden |
| 2.347 | V1 (Rh d 78% and Cl p 20%) | C2 (Rh d 72% and Cl p 26%) | 0.0001, 0.0000, 0.0000 | 0.0000 | 0.0000 | 0.0000 | forbidden |
| 2.347 | V6 (Rh d 78% and Cl p 19%) | C1 (Rh d 74% and Cl p 22%) | 0.0000, 0.0000, 0.0000 | 0.0000 | 0.0000 | 0.0000 | forbidden |
| 2.350 | V7 (Rh d 78% and Cl p 20%) | C1 (Rh d 74% and Cl p 22%) | 0.0000, 0.0000, 0.0003 | 0.0000 | 0.0000 | 0.0002 | forbidden |
| 2.381 | V2 (Rh d 77% and Cl p 21%) | C2 (Rh d 72% and Cl p 26%) | 0.0000, 0.0000, 0.0010 | 0.0000 | 0.0000 | 0.0006 | forbidden |
| 2.383 | V8 (Rh d 80% and Cl p 18%) | C1 (Rh d 74% and Cl p 22%) | 0.0000, 0.0000, 0.0160 | 0.0000 | 0.0000 | 0.0100 | weak |
| 2.392 | V9 (Rh d 78% and Cl p 20%) | C1 (Rh d 74% and Cl p 22%) | 0.0000, 0.0000, 0.0000 | 0.0000 | 0.0000 | 0.0000 | forbidden |
| 2.399 | V3 (Rh d 77% and Cl p 21%) | C2 (Rh d 72% and Cl p 26%) | 0.0000, 0.0000, 0.0000 | 0.0000 | 0.0000 | 0.0000 | forbidden |

The lowest transition, at (0.5, 0, 0), goes from Rh d 76% and Cl p 22% to Rh d 75% and Cl p 22%. It is forbidden. None of the transitions listed is allowed.

#### The spectrum

These are rows of VASP's imaginary part, every 0.1 eV and then every 0.5, on the 4×2×2 mesh, from just under the gap, before any shift.

```
  frequency dependent IMAGINARY DIELECTRIC FUNCTION (independent particle, no local field effects) density-density
     E(ev)      X         Y         Z        XY        YZ        ZX
    1.700000    0.000000    0.000000    0.000000    0.000000    0.000000    0.000000
    1.800000    0.000000    0.000000    0.000000    0.000000    0.000000    0.000000
    1.900000    0.000000    0.000000    0.000000    0.000000    0.000000    0.000000
    2.000000    0.000200    0.000235    0.001235    0.000000    0.000000    0.000000
    2.100000    0.003339    0.001713    0.007746    0.000000    0.000000    0.000000
    2.200000    0.038677    0.011731    0.026214    0.000000    0.000000    0.000000
    2.300000    0.080750    0.058866    0.089070    0.000000    0.000000    0.000000
    2.400000    0.077021    0.085534    0.213308    0.000000    0.000000    0.000000
    2.500000    0.078537    0.134614    0.177212    0.000000    0.000000    0.000000
    2.600000    0.085703    0.139085    0.145194    0.000000    0.000000    0.000000
    2.700000    0.130102    0.113402    0.209769    0.000000    0.000000    0.000000
    2.800000    0.078432    0.050966    0.046565    0.000000    0.000000    0.000000
    2.900000    0.069889    0.034939    0.057723    0.000000    0.000000    0.000000
    3.000000    0.061071    0.009971    0.125038    0.000000    0.000000    0.000000
    3.100000    0.079235    0.045245    0.446445    0.000000    0.000000    0.000000
    3.200000    0.079858    0.143982    0.727718    0.000000    0.000000    0.000000
    3.300000    0.216978    0.209481    0.875149    0.000000    0.000000    0.000000
    3.400000    0.577939    0.476569    1.002382    0.000000    0.000000    0.000000
    3.500000    0.931344    0.792741    1.046328    0.000000    0.000000    0.000000
    3.600000    1.626827    2.502304    1.648194    0.000000    0.000000    0.000000
    3.700000    3.379308    2.758372    2.361410    0.000000    0.000000    0.000000
    3.800000    2.883577    2.566021    2.304514    0.000000    0.000000    0.000000
    3.900000    2.739179    2.611278    3.496771    0.000000    0.000000    0.000000
    4.000000    2.791669    2.495145    2.244611    0.000000    0.000000    0.000000
    4.100000    2.382711    4.279300    2.523199    0.000000    0.000000    0.000000
    4.200000    1.837290    2.709896    2.499788    0.000000    0.000000    0.000000
    4.300000    1.478184    2.846682    1.840599    0.000000    0.000000    0.000000
    4.400000    1.676006    0.832169    1.006412    0.000000    0.000000    0.000000
    4.500000    1.269745    0.959914    0.744840    0.000000    0.000000    0.000000
    4.600000    0.953027    0.499324    0.705954    0.000000    0.000000    0.000000
    4.700000    0.558106    0.558050    0.626749    0.000000    0.000000    0.000000
    4.800000    0.342411    0.123634    0.441377    0.000000    0.000000    0.000000
    4.900000    0.204297    0.120443    0.588807    0.000000    0.000000    0.000000
    5.000000    0.245044    0.175214    1.515425    0.000000    0.000000    0.000000
    5.100000    0.511448    0.693999    1.136299    0.000000    0.000000    0.000000
    5.200000    2.994339    1.939200    2.038085    0.000000    0.000000    0.000000
    5.300000    3.439999    4.535379    3.186524    0.000000    0.000000    0.000000
    5.400000    4.146229    3.649400    4.690457    0.000000    0.000000    0.000000
    5.500000    4.742897    5.035130    6.673136    0.000000    0.000000    0.000000
    5.600000    3.810787    2.283916    2.424022    0.000000    0.000000    0.000000
    5.700000    4.118715    2.818484    1.702039    0.000000    0.000000    0.000000
    5.800000    2.033833    2.782473    1.276082    0.000000    0.000000    0.000000
    5.900000    1.188484    0.597256    0.680477    0.000000    0.000000    0.000000
    6.000000    0.971050    0.343481    0.344660    0.000000    0.000000    0.000000
    6.100000    0.411064    0.306214    0.395951    0.000000    0.000000    0.000000
    6.200000    0.290596    0.212599    0.763895    0.000000    0.000000    0.000000
    6.300000    0.172336    0.238792    0.955507    0.000000    0.000000    0.000000
    6.400000    0.216301    0.256047    0.400771    0.000000    0.000000    0.000000
    6.500000    0.348306    0.404868    0.658856    0.000000    0.000000    0.000000
    6.600000    0.363135    0.639111    0.496148    0.000000    0.000000    0.000000
    6.700000    0.432320    0.761016    0.606640    0.000000    0.000000    0.000000
    6.800000    0.616682    0.933337    0.681929    0.000000    0.000000    0.000000
    6.900000    0.600578    1.061929    0.762328    0.000000    0.000000    0.000000
    7.000000    0.675060    1.127222    0.902475    0.000000    0.000000    0.000000
    7.100000    0.842592    1.248672    1.070474    0.000000    0.000000    0.000000
    7.200000    1.126123    1.526550    1.027795    0.000000    0.000000    0.000000
    7.300000    1.287319    1.585364    1.224686    0.000000    0.000000    0.000000
    7.400000    1.304791    1.596430    1.305106    0.000000    0.000000    0.000000
    7.500000    1.415589    1.643515    1.443417    0.000000    0.000000    0.000000
    7.600000    1.550604    1.907306    1.779997    0.000000    0.000000    0.000000
    7.700000    1.774189    2.044388    2.107022    0.000000    0.000000    0.000000
    7.800000    2.108612    2.244064    2.236649    0.000000    0.000000    0.000000
    7.900000    2.544660    2.477366    2.477493    0.000000    0.000000    0.000000
    8.000000    2.536282    2.533869    2.553883    0.000000    0.000000    0.000000
    8.100000    2.781598    2.849122    2.754015    0.000000    0.000000    0.000000
    8.200000    2.787369    2.790160    2.892843    0.000000    0.000000    0.000000
    8.300000    3.032483    2.948720    2.741042    0.000000    0.000000    0.000000
    8.400000    2.803975    3.380696    3.313384    0.000000    0.000000    0.000000
    8.500000    2.756410    3.494005    3.143953    0.000000    0.000000    0.000000
    8.600000    3.353557    3.067934    3.053376    0.000000    0.000000    0.000000
    8.700000    3.180122    3.116423    3.300165    0.000000    0.000000    0.000000
    8.800000    2.974809    3.010773    3.433637    0.000000    0.000000    0.000000
    8.900000    3.173249    2.772452    3.084749    0.000000    0.000000    0.000000
    9.000000    3.316970    2.941837    3.032534    0.000000    0.000000    0.000000
    9.100000    2.793903    2.933270    2.916246    0.000000    0.000000    0.000000
    9.200000    2.937577    2.842928    2.906340    0.000000    0.000000    0.000000
    9.300000    2.842221    2.701869    2.852479    0.000000    0.000000    0.000000
    9.400000    3.080029    2.622940    2.816729    0.000000    0.000000    0.000000
    9.500000    2.971179    2.821990    2.854419    0.000000    0.000000    0.000000
    9.600000    3.012505    2.805080    2.612246    0.000000    0.000000    0.000000
    9.700000    2.506735    2.951505    2.690499    0.000000    0.000000    0.000000
    9.800000    2.774759    3.097940    2.728892    0.000000    0.000000    0.000000
    9.900000    2.768695    2.978712    2.993182    0.000000    0.000000    0.000000
   10.000000    2.918615    2.810745    2.665172    0.000000    0.000000    0.000000
   10.100000    2.764571    2.938719    2.709097    0.000000    0.000000    0.000000
   10.200000    2.690442    2.793709    2.578074    0.000000    0.000000    0.000000
   10.300000    2.654929    2.702930    2.429475    0.000000    0.000000    0.000000
   10.400000    2.810765    3.131241    2.698052    0.000000    0.000000    0.000000
   10.500000    3.003978    3.158340    2.580613    0.000000    0.000000    0.000000
   10.600000    2.919198    2.781703    2.449387    0.000000    0.000000    0.000000
   10.700000    2.638806    2.667049    2.587759    0.000000    0.000000    0.000000
   10.800000    2.964701    2.991399    2.863702    0.000000    0.000000    0.000000
   10.900000    2.887232    2.894639    2.600681    0.000000    0.000000    0.000000
   11.000000    2.758254    2.906915    2.740291    0.000000    0.000000    0.000000
   11.100000    3.220543    2.693440    2.640378    0.000000    0.000000    0.000000
   11.200000    2.868522    2.637360    2.553500    0.000000    0.000000    0.000000
   11.300000    2.948231    2.686139    2.547685    0.000000    0.000000    0.000000
   11.400000    2.952461    2.720052    2.450691    0.000000    0.000000    0.000000
   11.500000    2.806949    2.578104    2.560432    0.000000    0.000000    0.000000
   11.600000    2.549347    2.680940    2.473104    0.000000    0.000000    0.000000
   11.700000    2.478496    2.675607    2.594745    0.000000    0.000000    0.000000
   11.800000    2.788611    2.506944    2.451096    0.000000    0.000000    0.000000
   11.900000    2.749512    2.955840    2.445346    0.000000    0.000000    0.000000
   12.000000    2.684432    2.801455    2.757549    0.000000    0.000000    0.000000
   12.500000    2.751624    2.936451    3.035587    0.000000    0.000000    0.000000
   13.000000    2.883408    2.744269    3.000683    0.000000    0.000000    0.000000
   13.500000    3.255700    3.038052    3.000224    0.000000    0.000000    0.000000
   14.000000    3.316803    3.304034    3.421470    0.000000    0.000000    0.000000
   14.500000    3.506833    3.302486    3.478666    0.000000    0.000000    0.000000
   15.000000    3.288475    2.880755    3.098047    0.000000    0.000000    0.000000
   15.500000    2.659412    2.721240    2.735806    0.000000    0.000000    0.000000
   16.000000    2.213256    2.074948    2.230271    0.000000    0.000000    0.000000
   16.500000    1.744481    1.832995    1.667178    0.000000    0.000000    0.000000
   17.000000    1.210283    1.289832    1.235589    0.000000    0.000000    0.000000
   17.500000    1.048425    1.254586    1.269227    0.000000    0.000000    0.000000
   18.000000    1.053404    1.106313    1.080863    0.000000    0.000000    0.000000
   18.500000    0.916398    0.932116    0.960277    0.000000    0.000000    0.000000
   19.000000    0.783677    0.893657    0.867430    0.000000    0.000000    0.000000
   19.500000    0.738176    0.751039    0.764827    0.000000    0.000000    0.000000
   20.000000    0.721810    0.639978    0.650332    0.000000    0.000000    0.000000
   20.500000    0.547344    0.554674    0.553079    0.000000    0.000000    0.000000
   21.000000    0.580574    0.545274    0.540202    0.000000    0.000000    0.000000
   21.500000    0.618274    0.521309    0.512468    0.000000    0.000000    0.000000
   22.000000    0.651524    0.597298    0.615073    0.000000    0.000000    0.000000
```

Every transition under 30 eV was moved up by the 1.489 eV that brings the gap to HSE06's, with its dipole kept, and ε₁ was found again. That takes the mean static permittivity from 3.51 to 3.12, with principal values from 3.08 to 3.13.

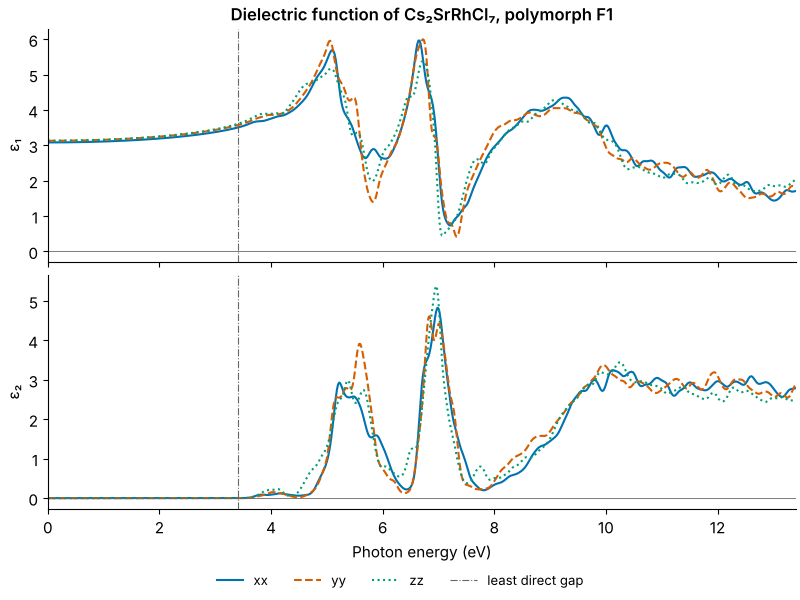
The real (top) and imaginary (bottom) diagonal parts of the dielectric tensor from independent transitions in r²SCAN+rVV10, moved up by 1.49 eV to HSE06's gap, smoothed by 0.05 eV.

The table gives the tensor that results, in the axes above, each value as a mean over 0.02 eV. The complex index is n + ik = √ε, the absorption coefficient is α = 4πk/λ, and the reflectance face on is |(√ε − 1)/(√ε + 1)|². In the table n, k and α are those of the mean of the tensor's diagonal, and R is the mean over its three principal polarisations.

| Energy (eV) | ε₁ xx | ε₁ yy | ε₁ zz | ε₂ xx | ε₂ yy | ε₂ zz | n | k | α (1/µm) | R (%) |
| --- | --- | --- | --- | --- | --- | --- | --- | --- | --- | --- |
| 0.0 | 3.08 | 3.13 | 3.13 | 0.00 | 0.00 | 0.00 | 1.765 | 0.000 | 0.00 | 7.7 |
| 0.5 | 3.09 | 3.14 | 3.14 | 0.00 | 0.00 | 0.00 | 1.767 | 0.000 | 0.00 | 7.7 |
| 1.0 | 3.11 | 3.16 | 3.16 | 0.00 | 0.00 | 0.00 | 1.773 | 0.000 | 0.00 | 7.8 |
| 1.5 | 3.14 | 3.19 | 3.20 | 0.00 | 0.00 | 0.00 | 1.783 | 0.000 | 0.00 | 7.9 |
| 2.0 | 3.20 | 3.25 | 3.25 | 0.00 | 0.00 | 0.00 | 1.798 | 0.000 | 0.00 | 8.1 |
| 2.5 | 3.27 | 3.33 | 3.34 | 0.00 | 0.00 | 0.00 | 1.819 | 0.000 | 0.00 | 8.4 |
| 2.6 | 3.29 | 3.34 | 3.36 | 0.00 | 0.00 | 0.00 | 1.825 | 0.000 | 0.00 | 8.5 |
| 2.7 | 3.31 | 3.37 | 3.38 | 0.00 | 0.00 | 0.00 | 1.830 | 0.000 | 0.00 | 8.6 |
| 2.8 | 3.33 | 3.39 | 3.40 | 0.00 | 0.00 | 0.00 | 1.836 | 0.000 | 0.00 | 8.7 |
| 2.9 | 3.35 | 3.41 | 3.43 | 0.00 | 0.00 | 0.00 | 1.843 | 0.000 | 0.00 | 8.8 |
| 3.0 | 3.38 | 3.44 | 3.46 | 0.00 | 0.00 | 0.00 | 1.850 | 0.000 | 0.00 | 8.9 |
| 3.1 | 3.40 | 3.47 | 3.49 | 0.00 | 0.00 | 0.00 | 1.858 | 0.000 | 0.00 | 9.0 |
| 3.2 | 3.43 | 3.50 | 3.52 | 0.00 | 0.00 | 0.00 | 1.867 | 0.000 | 0.00 | 9.1 |
| 3.3 | 3.47 | 3.53 | 3.56 | 0.00 | 0.00 | 0.00 | 1.876 | 0.000 | 0.00 | 9.3 |
| 3.4 | 3.50 | 3.57 | 3.61 | 0.00 | 0.00 | 0.00 | 1.887 | 0.000 | 0.00 | 9.4 |
| 3.5 | 3.55 | 3.62 | 3.66 | 0.00 | 0.00 | 0.00 | 1.899 | 0.000 | 0.01 | 9.6 |
| 3.6 | 3.60 | 3.67 | 3.73 | 0.00 | 0.00 | 0.01 | 1.915 | 0.001 | 0.05 | 9.8 |
| 3.7 | 3.67 | 3.74 | 3.82 | 0.05 | 0.02 | 0.03 | 1.935 | 0.008 | 0.32 | 10.1 |
| 3.8 | 3.69 | 3.79 | 3.88 | 0.09 | 0.06 | 0.09 | 1.946 | 0.021 | 0.79 | 10.3 |
| 3.9 | 3.69 | 3.83 | 3.89 | 0.07 | 0.08 | 0.22 | 1.951 | 0.031 | 1.24 | 10.4 |
| 4.0 | 3.76 | 3.88 | 3.90 | 0.09 | 0.18 | 0.22 | 1.962 | 0.041 | 1.67 | 10.6 |
| 4.1 | 3.83 | 3.86 | 3.96 | 0.10 | 0.13 | 0.20 | 1.971 | 0.037 | 1.53 | 10.7 |
| 4.2 | 3.83 | 3.91 | 3.85 | 0.13 | 0.11 | 0.18 | 1.966 | 0.036 | 1.52 | 10.6 |
| 4.3 | 3.91 | 3.97 | 4.05 | 0.09 | 0.05 | 0.05 | 1.995 | 0.016 | 0.69 | 11.0 |
| 4.4 | 4.00 | 4.08 | 4.26 | 0.07 | 0.03 | 0.06 | 2.027 | 0.013 | 0.57 | 11.5 |
| 4.5 | 4.13 | 4.27 | 4.53 | 0.06 | 0.01 | 0.15 | 2.077 | 0.018 | 0.80 | 12.2 |
| 4.6 | 4.31 | 4.47 | 4.68 | 0.08 | 0.05 | 0.43 | 2.118 | 0.044 | 2.04 | 12.9 |
| 4.7 | 4.55 | 4.70 | 4.76 | 0.09 | 0.14 | 0.72 | 2.163 | 0.073 | 3.49 | 13.6 |
| 4.8 | 4.91 | 5.04 | 4.79 | 0.27 | 0.23 | 0.83 | 2.218 | 0.100 | 4.87 | 14.5 |
| 4.9 | 5.07 | 5.41 | 4.99 | 0.60 | 0.53 | 1.08 | 2.276 | 0.161 | 8.01 | 15.4 |
| 5.0 | 5.36 | 5.64 | 5.12 | 0.93 | 0.80 | 1.11 | 2.327 | 0.204 | 10.32 | 16.2 |
| 5.1 | 5.80 | 5.99 | 5.25 | 1.76 | 2.69 | 1.76 | 2.421 | 0.427 | 22.09 | 18.5 |
| 5.2 | 4.93 | 4.74 | 4.72 | 3.53 | 2.61 | 2.55 | 2.280 | 0.635 | 33.48 | 18.3 |
| 5.3 | 3.86 | 4.85 | 4.58 | 2.70 | 2.58 | 2.42 | 2.185 | 0.587 | 31.52 | 16.7 |
| 5.4 | 3.66 | 4.11 | 3.41 | 2.68 | 2.55 | 3.38 | 2.053 | 0.700 | 38.29 | 16.4 |
| 5.5 | 3.25 | 4.61 | 3.45 | 2.71 | 2.63 | 2.29 | 2.039 | 0.623 | 34.75 | 15.3 |
| 5.6 | 2.84 | 2.77 | 3.53 | 2.39 | 4.01 | 2.61 | 1.914 | 0.785 | 44.55 | 16.1 |
| 5.7 | 2.50 | 2.21 | 2.53 | 1.77 | 3.31 | 2.79 | 1.729 | 0.759 | 43.86 | 13.9 |
| 5.8 | 2.96 | 1.50 | 1.99 | 1.53 | 2.51 | 1.82 | 1.590 | 0.615 | 36.13 | 11.0 |
| 5.9 | 2.88 | 1.66 | 2.16 | 1.71 | 0.82 | 0.95 | 1.541 | 0.375 | 22.43 | 6.5 |
| 6.0 | 2.73 | 2.22 | 2.83 | 1.32 | 0.83 | 0.73 | 1.637 | 0.294 | 17.88 | 7.1 |
| 6.1 | 2.65 | 2.53 | 2.91 | 1.00 | 0.46 | 0.73 | 1.657 | 0.220 | 13.61 | 6.8 |
| 6.2 | 2.90 | 2.94 | 3.25 | 0.52 | 0.49 | 0.60 | 1.747 | 0.153 | 9.64 | 7.7 |
| 6.3 | 3.32 | 3.28 | 3.65 | 0.34 | 0.13 | 0.47 | 1.850 | 0.085 | 5.40 | 9.0 |
| 6.4 | 3.81 | 3.83 | 4.15 | 0.20 | 0.11 | 0.56 | 1.984 | 0.074 | 4.79 | 10.9 |
| 6.5 | 4.51 | 4.54 | 4.31 | 0.26 | 0.20 | 1.48 | 2.116 | 0.153 | 10.07 | 13.3 |
| 6.6 | 5.76 | 5.72 | 4.56 | 0.63 | 0.90 | 1.12 | 2.320 | 0.190 | 12.71 | 16.1 |
| 6.7 | 5.84 | 5.91 | 5.62 | 3.14 | 2.02 | 2.27 | 2.458 | 0.504 | 34.20 | 19.5 |
| 6.8 | 4.46 | 6.00 | 5.47 | 3.35 | 5.08 | 3.43 | 2.442 | 0.809 | 55.78 | 21.8 |
| 6.9 | 4.25 | 3.01 | 3.83 | 4.30 | 3.66 | 4.88 | 2.162 | 0.989 | 69.19 | 21.2 |
| 7.0 | 2.36 | 2.77 | -0.19 | 5.03 | 5.78 | 5.92 | 1.931 | 1.444 | 102.44 | 28.5 |
| 7.1 | 0.91 | 2.06 | 0.95 | 3.82 | 3.70 | 2.86 | 1.581 | 1.093 | 78.68 | 19.8 |
| 7.2 | 0.47 | 0.96 | 0.81 | 3.10 | 2.71 | 1.74 | 1.298 | 0.969 | 70.70 | 16.3 |
| 7.3 | 1.06 | 0.08 | 0.77 | 2.00 | 2.38 | 1.19 | 1.141 | 0.814 | 60.24 | 13.2 |
| 7.4 | 1.18 | 0.82 | 1.27 | 1.16 | 0.51 | 0.58 | 1.099 | 0.342 | 25.65 | 3.1 |
| 7.5 | 1.25 | 1.72 | 2.01 | 0.90 | 0.36 | 0.36 | 1.306 | 0.208 | 15.78 | 3.1 |
| 7.6 | 1.74 | 2.06 | 2.50 | 0.42 | 0.29 | 0.42 | 1.456 | 0.129 | 9.98 | 3.8 |
| 7.7 | 2.07 | 2.45 | 2.62 | 0.29 | 0.21 | 0.77 | 1.547 | 0.137 | 10.72 | 5.0 |
| 7.8 | 2.44 | 2.75 | 2.41 | 0.17 | 0.22 | 0.87 | 1.597 | 0.132 | 10.41 | 5.7 |
| 7.9 | 2.76 | 3.07 | 2.67 | 0.23 | 0.25 | 0.40 | 1.685 | 0.087 | 6.96 | 6.6 |
| 8.0 | 2.97 | 3.42 | 2.90 | 0.35 | 0.44 | 0.57 | 1.764 | 0.129 | 10.44 | 7.9 |
| 8.1 | 3.13 | 3.57 | 3.11 | 0.37 | 0.66 | 0.50 | 1.815 | 0.141 | 11.56 | 8.6 |
| 8.2 | 3.34 | 3.59 | 3.32 | 0.46 | 0.77 | 0.62 | 1.856 | 0.166 | 13.77 | 9.3 |
| 8.3 | 3.41 | 3.74 | 3.55 | 0.60 | 0.97 | 0.74 | 1.900 | 0.203 | 17.09 | 10.1 |
| 8.4 | 3.58 | 3.70 | 3.55 | 0.61 | 1.06 | 0.78 | 1.912 | 0.213 | 18.17 | 10.3 |
| 8.5 | 3.76 | 3.80 | 3.72 | 0.69 | 1.13 | 0.94 | 1.953 | 0.236 | 20.32 | 11.0 |
| 8.6 | 3.96 | 3.95 | 3.61 | 0.86 | 1.28 | 1.05 | 1.977 | 0.268 | 23.40 | 11.5 |
| 8.7 | 4.00 | 3.87 | 3.83 | 1.14 | 1.53 | 1.04 | 1.999 | 0.309 | 27.28 | 12.1 |
| 8.8 | 4.00 | 3.82 | 3.93 | 1.32 | 1.59 | 1.23 | 2.008 | 0.343 | 30.59 | 12.4 |
| 8.9 | 4.00 | 3.83 | 4.07 | 1.32 | 1.57 | 1.32 | 2.021 | 0.347 | 31.31 | 12.6 |
| 9.0 | 4.08 | 4.05 | 4.25 | 1.43 | 1.68 | 1.49 | 2.065 | 0.371 | 33.86 | 13.4 |
| 9.1 | 4.15 | 4.04 | 4.31 | 1.54 | 1.91 | 1.83 | 2.085 | 0.423 | 38.98 | 14.0 |
| 9.2 | 4.35 | 4.06 | 4.21 | 1.81 | 2.07 | 2.13 | 2.106 | 0.475 | 44.33 | 14.7 |
| 9.3 | 4.31 | 4.07 | 4.10 | 2.13 | 2.27 | 2.26 | 2.107 | 0.527 | 49.67 | 15.1 |
| 9.4 | 4.21 | 3.90 | 3.95 | 2.54 | 2.45 | 2.47 | 2.092 | 0.594 | 56.62 | 15.6 |
| 9.5 | 4.12 | 3.93 | 3.98 | 2.60 | 2.55 | 2.58 | 2.094 | 0.615 | 59.23 | 15.8 |
| 9.6 | 3.74 | 3.81 | 3.90 | 2.74 | 2.88 | 2.80 | 2.067 | 0.679 | 66.03 | 16.2 |
| 9.7 | 3.88 | 3.76 | 3.59 | 2.88 | 2.86 | 2.88 | 2.056 | 0.698 | 68.62 | 16.3 |
| 9.8 | 3.52 | 3.53 | 3.71 | 3.07 | 2.94 | 2.82 | 2.028 | 0.726 | 72.09 | 16.3 |
| 9.9 | 3.15 | 3.36 | 3.27 | 2.72 | 3.39 | 3.24 | 1.971 | 0.790 | 79.32 | 16.6 |
| 10.0 | 3.69 | 2.92 | 3.16 | 2.83 | 3.43 | 3.14 | 1.972 | 0.794 | 80.48 | 16.8 |
| 10.1 | 3.24 | 2.75 | 3.18 | 3.33 | 3.09 | 3.13 | 1.932 | 0.824 | 84.33 | 16.7 |
| 10.2 | 3.04 | 2.56 | 3.02 | 3.19 | 3.07 | 3.36 | 1.895 | 0.847 | 87.52 | 16.7 |
| 10.3 | 2.82 | 2.64 | 2.49 | 2.97 | 3.02 | 3.40 | 1.837 | 0.852 | 88.94 | 16.3 |
| 10.4 | 2.81 | 2.44 | 2.24 | 3.19 | 2.74 | 3.02 | 1.786 | 0.834 | 87.96 | 15.6 |
| 10.5 | 2.51 | 2.72 | 2.35 | 3.30 | 2.98 | 3.00 | 1.806 | 0.857 | 91.22 | 16.1 |
| 10.6 | 2.40 | 2.49 | 2.48 | 2.74 | 2.94 | 2.96 | 1.767 | 0.816 | 87.62 | 15.1 |
| 10.7 | 2.56 | 2.40 | 2.28 | 2.95 | 2.87 | 2.93 | 1.760 | 0.828 | 89.82 | 15.2 |
| 10.8 | 2.62 | 2.30 | 2.21 | 2.87 | 2.70 | 2.84 | 1.739 | 0.805 | 88.16 | 14.7 |
| 10.9 | 2.47 | 2.41 | 2.18 | 3.10 | 2.62 | 2.83 | 1.739 | 0.820 | 90.54 | 14.9 |
| 11.0 | 2.25 | 2.50 | 2.03 | 2.93 | 2.77 | 2.80 | 1.715 | 0.826 | 92.04 | 14.8 |
| 11.1 | 2.08 | 2.53 | 2.14 | 2.96 | 2.83 | 2.58 | 1.707 | 0.817 | 91.90 | 14.6 |
| 11.2 | 2.18 | 2.42 | 2.19 | 2.50 | 2.95 | 2.68 | 1.702 | 0.797 | 90.44 | 14.2 |
| 11.3 | 2.43 | 2.16 | 2.19 | 2.82 | 3.04 | 2.75 | 1.719 | 0.834 | 95.54 | 15.0 |
| 11.4 | 2.42 | 2.00 | 1.94 | 2.75 | 2.86 | 2.93 | 1.683 | 0.845 | 97.68 | 15.0 |
| 11.5 | 2.27 | 2.36 | 1.92 | 2.96 | 2.83 | 2.64 | 1.694 | 0.830 | 96.71 | 14.7 |
| 11.6 | 2.09 | 2.01 | 1.91 | 2.75 | 2.89 | 2.68 | 1.646 | 0.842 | 98.98 | 14.6 |
| 11.7 | 2.15 | 2.11 | 1.98 | 2.73 | 2.80 | 2.58 | 1.657 | 0.816 | 96.76 | 14.2 |
| 11.8 | 2.18 | 2.48 | 2.07 | 2.66 | 2.85 | 2.46 | 1.692 | 0.786 | 94.00 | 13.9 |
| 11.9 | 2.22 | 2.11 | 2.08 | 2.82 | 3.14 | 2.70 | 1.692 | 0.852 | 102.82 | 15.1 |
| 12.0 | 2.09 | 1.69 | 1.79 | 3.03 | 3.16 | 2.54 | 1.629 | 0.893 | 108.56 | 15.5 |
| 12.1 | 1.97 | 1.75 | 2.05 | 2.92 | 2.79 | 2.46 | 1.622 | 0.840 | 103.01 | 14.4 |
| 12.2 | 2.14 | 2.04 | 2.27 | 2.81 | 2.77 | 2.70 | 1.681 | 0.821 | 101.47 | 14.5 |
| 12.3 | 2.02 | 1.92 | 1.93 | 2.98 | 3.05 | 2.86 | 1.659 | 0.893 | 111.32 | 15.7 |
| 12.4 | 1.88 | 1.77 | 1.85 | 2.93 | 2.97 | 2.64 | 1.616 | 0.881 | 110.72 | 15.2 |
| 12.5 | 1.98 | 1.49 | 1.86 | 2.78 | 2.92 | 2.75 | 1.598 | 0.881 | 111.65 | 15.1 |
| 12.6 | 1.77 | 1.56 | 1.72 | 3.18 | 2.70 | 2.63 | 1.579 | 0.899 | 114.84 | 15.3 |
| 12.7 | 1.62 | 1.54 | 1.72 | 2.87 | 2.63 | 2.59 | 1.545 | 0.872 | 112.24 | 14.6 |
| 12.8 | 1.69 | 1.68 | 1.74 | 2.94 | 2.72 | 2.53 | 1.570 | 0.870 | 112.87 | 14.7 |
| 12.9 | 1.56 | 1.57 | 1.90 | 2.98 | 2.71 | 2.43 | 1.559 | 0.869 | 113.56 | 14.7 |
| 13.0 | 1.41 | 1.51 | 1.81 | 2.76 | 2.51 | 2.54 | 1.520 | 0.856 | 112.84 | 14.2 |
| 13.1 | 1.52 | 1.75 | 1.89 | 2.59 | 2.74 | 2.48 | 1.556 | 0.836 | 111.07 | 14.0 |
| 13.2 | 1.74 | 1.58 | 1.83 | 2.50 | 2.65 | 2.61 | 1.553 | 0.833 | 111.46 | 13.9 |
| 13.3 | 1.67 | 1.86 | 1.96 | 2.78 | 2.53 | 2.47 | 1.581 | 0.820 | 110.55 | 13.8 |
| 13.4 | 1.73 | 1.70 | 2.08 | 2.80 | 2.94 | 2.47 | 1.602 | 0.855 | 116.08 | 14.6 |
| 13.5 | 1.49 | 1.70 | 2.10 | 2.69 | 2.81 | 2.76 | 1.586 | 0.868 | 118.81 | 14.8 |
| 14.0 | 1.42 | 1.64 | 1.73 | 2.74 | 2.99 | 3.07 | 1.570 | 0.933 | 132.45 | 16.0 |
| 14.5 | 1.19 | 1.25 | 1.46 | 2.92 | 2.74 | 3.04 | 1.496 | 0.969 | 142.39 | 16.5 |
| 15.0 | 1.24 | 1.21 | 1.12 | 3.24 | 3.07 | 3.05 | 1.504 | 1.036 | 157.58 | 18.1 |
| 15.5 | 1.06 | 0.86 | 0.67 | 3.35 | 3.28 | 3.43 | 1.471 | 1.140 | 179.12 | 20.6 |
| 16.0 | 0.52 | 0.44 | 0.51 | 3.54 | 3.41 | 3.54 | 1.418 | 1.233 | 199.88 | 23.0 |
| 16.5 | -0.49 | -0.03 | -0.37 | 3.23 | 2.85 | 3.06 | 1.175 | 1.295 | 216.65 | 26.6 |
| 17.0 | -0.62 | -0.56 | -0.77 | 2.65 | 2.70 | 2.69 | 1.026 | 1.306 | 224.97 | 29.4 |
| 17.5 | -0.82 | -0.90 | -1.00 | 2.26 | 2.10 | 2.23 | 0.857 | 1.282 | 227.30 | 32.7 |
| 18.0 | -1.00 | -1.03 | -0.86 | 1.72 | 1.79 | 1.63 | 0.707 | 1.210 | 220.81 | 35.4 |
| 18.5 | -0.68 | -0.75 | -0.58 | 1.24 | 1.28 | 1.25 | 0.613 | 1.023 | 191.82 | 32.8 |
| 19.0 | -0.40 | -0.40 | -0.44 | 1.05 | 1.25 | 1.25 | 0.648 | 0.915 | 176.12 | 27.1 |
| 19.5 | -0.34 | -0.46 | -0.38 | 1.06 | 1.08 | 1.07 | 0.610 | 0.877 | 173.28 | 27.4 |
| 20.0 | -0.32 | -0.35 | -0.34 | 0.91 | 0.95 | 0.98 | 0.577 | 0.819 | 166.10 | 26.9 |
| 20.5 | -0.26 | -0.31 | -0.29 | 0.78 | 0.87 | 0.87 | 0.549 | 0.767 | 159.42 | 26.5 |
| 21.0 | -0.12 | -0.21 | -0.25 | 0.74 | 0.75 | 0.77 | 0.541 | 0.697 | 148.39 | 24.3 |
| 21.5 | -0.14 | -0.16 | -0.18 | 0.70 | 0.62 | 0.63 | 0.504 | 0.646 | 140.80 | 24.8 |
| 22.0 | -0.01 | -0.01 | -0.02 | 0.55 | 0.58 | 0.55 | 0.522 | 0.537 | 119.66 | 19.8 |
| 22.5 | 0.04 | 0.08 | 0.08 | 0.58 | 0.55 | 0.55 | 0.559 | 0.497 | 113.39 | 16.5 |
| 23.0 | 0.16 | 0.14 | 0.18 | 0.61 | 0.52 | 0.52 | 0.607 | 0.455 | 106.03 | 13.0 |
| 23.5 | 0.20 | 0.29 | 0.33 | 0.65 | 0.61 | 0.63 | 0.691 | 0.455 | 108.34 | 9.9 |

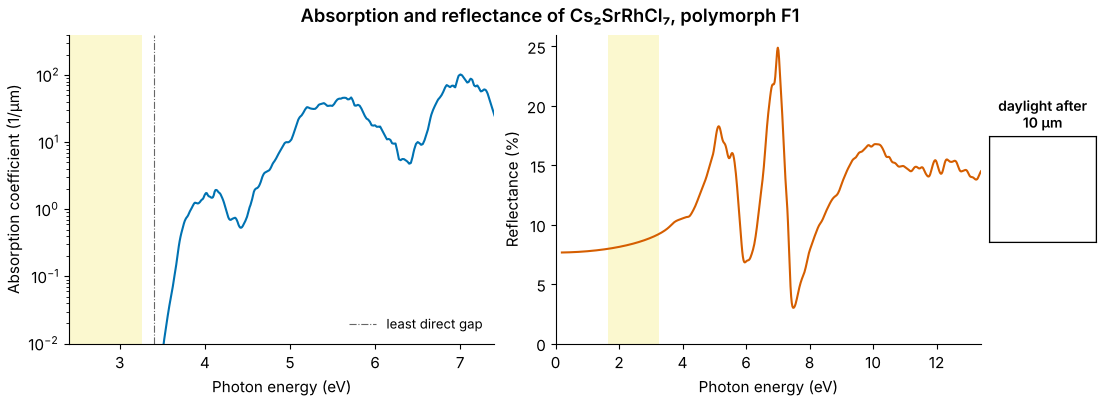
The absorption coefficient of the mean permittivity (left), and the reflectance face on as a mean over polarisations, smoothed by 0.05 eV (middle), moved up by 1.49 eV to HSE06's gap. Yellow marks the visible range. The square is the colour of daylight after 10 µm of the crystal, with no loss to reflection.

Daylight that has passed 10 µm of the crystal has the CIELAB coordinates L* 100, a* 0, b* 0, which is colourless. With no shift it has L* 64, a* 65, b* 102, which is orange. Daylight and the eye are the CIE's standards, D65 and the observer of 1931. Excitons, which are left out, absorb below the gap, and so could colour it.

These are the most prominent peaks of the mean ε₂ between bands below 13 eV, after smoothing by 0.1 eV. The shares are those of the transitions within 0.25 eV of each, by the shells on which they start and end.

| Energy (eV) | ε₂ | Largest shares |
| --- | --- | --- |
| 5.54 | 2.79 | Cl p → Rh d 65% and Cl p → Cl p 23% |
| 6.94 | 4.35 | Cl p → Rh d 59% and Cl p → Cl p 21% |
| 10.16 | 3.19 | Cl p → Sr d 35% and Cl p → Cs d 26% |

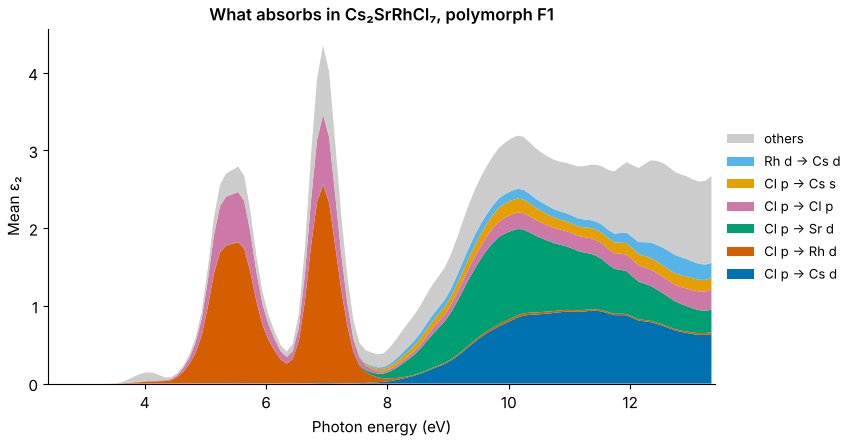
The mean ε₂, moved up by 1.49 eV to HSE06's gap, smoothed by 0.1 eV and split by the shells on which its transitions start and end. The shares are those at the coarser mesh's points, by the states' weights in the atoms' spheres.

#### Energy loss and films

A fast electron loses energy in proportion to −Im(1/ε), which peaks at a plasmon, where ε₁ passes through zero. A peak at which ε₁ stays far from zero comes from transitions between bands, and the main plasmon can lie above the range shown. Local fields, which are left out, move such peaks, and transitions above 30 eV count here only by their static part. The curve is highest near the end of its range, and isn't reliable there, since local fields can damp such a rise strongly and the calculated bands are running out.

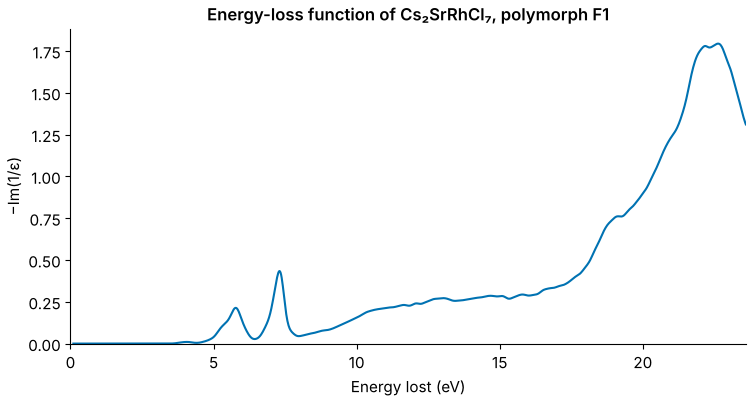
The loss function of the mean permittivity, as fast electrons would see it at small angles, moved up by 1.49 eV to HSE06's gap, smoothed by 0.1 eV.

| Peak (eV) | −Im(1/ε) | ε₁ there | ε₂ there |
| --- | --- | --- | --- |
| 5.78 | 0.21 | 2.22 | 1.93 |
| 7.30 | 0.43 | 0.64 | 1.86 |
| 22.64 | 1.79 | 0.08 | 0.54 |

A free-standing film of thickness d passes the share |(1 − r²) e^(iδ) / (1 − r² e^(2iδ))|² of the light, with r = (√ε − 1)/(√ε + 1) and δ = 2π √ε d/λ. The table gives it in %, for the mean permittivity.

| Wavelength (nm) | 50 nm | 200 nm | 1000 nm |
| --- | --- | --- | --- |
| 193 | 71.7 | 28.4 | 0.5 |
| 248 | 51.5 | 9.1 | 0.0 |
| 355 | 68.3 | 92.1 | 75.6 |
| 405 | 70.2 | 90.1 | 90.8 |
| 486 | 74.3 | 71.2 | 71.2 |
| 589 | 79.3 | 86.0 | 95.2 |
| 656 | 82.0 | 96.9 | 72.5 |
| 1064 | 91.6 | 78.4 | 78.1 |
| 1550 | 95.7 | 73.7 | 82.0 |
| 2500 | 98.3 | 82.2 | 74.9 |

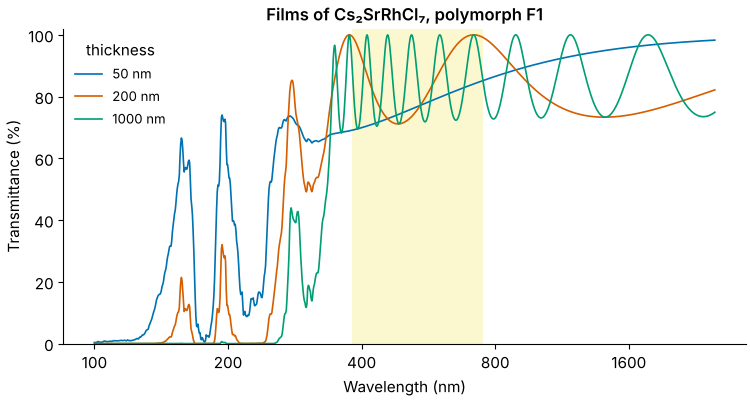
The transmittance of free-standing films of fine grains, with their interference fringes, moved up by 1.49 eV to HSE06's gap. Yellow marks the visible range.

#### Refractive index

Under the gap the principal indices are the roots of the tensor's eigenvalues, and the birefringence is the greatest less the least. The lattice's part, which lowers the index in the infrared, is left out.

| Wavelength (nm) | Least | Middle | Greatest | Mean | Birefringence |
| --- | --- | --- | --- | --- | --- |
| 405 | 1.842 | 1.859 | 1.864 | 1.855 | 0.022 |
| 486 | 1.811 | 1.826 | 1.829 | 1.822 | 0.019 |
| 589 | 1.791 | 1.806 | 1.808 | 1.802 | 0.017 |
| 656 | 1.784 | 1.798 | 1.800 | 1.794 | 0.016 |
| 1064 | 1.766 | 1.780 | 1.781 | 1.776 | 0.014 |
| 1550 | 1.761 | 1.774 | 1.775 | 1.770 | 0.014 |
| 2500 | 1.758 | 1.771 | 1.772 | 1.767 | 0.014 |
| 5000 | 1.757 | 1.770 | 1.770 | 1.766 | 0.014 |

The Abbe number is (n₅₈₉ − 1)/(n₄₈₆ − n₆₅₆) = 0.8017/0.02800 = 29. Infrared phonons and excitons, which are missing, would both lower it.

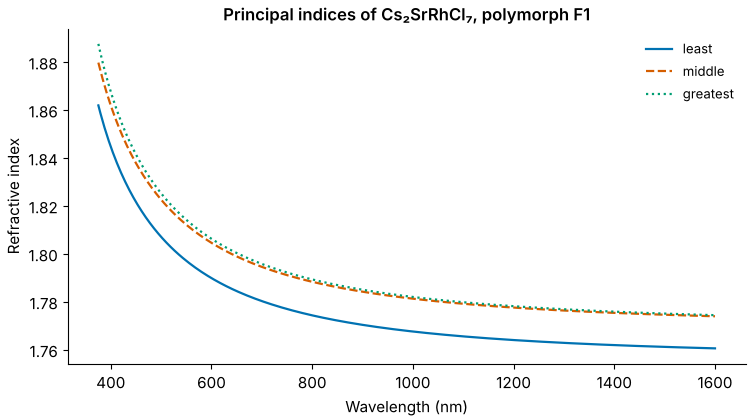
The three principal refractive indices where the crystal doesn't absorb by direct transitions, moved up by 1.49 eV to HSE06's gap. The lattice's part is left out.

Up to 2.55 eV the mean permittivity fits Sellmeier's form n² = 2.0758 + 1.0398 λ²/(λ² − 0.03872), with λ in µm, and misses by 5.6e-05 as a root mean square. From it come the group index, n − λ dn/dλ, and the dispersion of the group velocity, λ³/(2πc²) d²n/dλ². The lattice's part, which turns the dispersion negative in the infrared, is left out.

| Wavelength (nm) | Index | Group index | Dispersion (fs²/mm) |
| --- | --- | --- | --- |
| 486 | 1.822 | 1.956 | 427 |
| 589 | 1.802 | 1.883 | 294 |
| 656 | 1.794 | 1.857 | 246 |
| 1064 | 1.776 | 1.797 | 127 |
| 1550 | 1.770 | 1.780 | 82 |
| 2500 | 1.767 | 1.771 | 49 |

#### Excitons

The gap is indirect, so this is the exciton between the two band edges, and not the one that light makes directly. The band structure's run gave the edges' curvatures along x, y and z, as inverse masses in units of the free electron's: 0.273, 0.010, 0.441 for holes and 0.530, 0.063, 0.241 for electrons. Their means are 0.241 and 0.278, so the reduced mass is μ = 1/(0.241 + 0.278) = 1.926. With the electronic permittivity ε = 3.12, the hydrogen model binds an exciton by 13.606 eV × μ/ε² = 2699 meV, at a radius of 0.529 Å × ε/μ = 0.9 Å. That radius is under 8 Å, the least at which the model is trusted here, so the number only says that the exciton is tightly bound.

#### As a solar absorber

A film of thickness d with a mirror behind it absorbs the share 1 − exp(−2αd) of each energy in the standard spectrum AM1.5G (ASTM G173, 1000 W/m²), which gives its short-circuit current J. Its dark current is taken as the emission of a perfect absorber with its gap of 3.4031 eV, without spin–orbit coupling, at 300 K: J₀ = 2πq (kT)³ (x² + 2x + 2) exp(−x)/(h³c²) = 3.26e-51 mA/cm², with q the electron's charge and x the gap over kT. So a weak edge lowers the current, and isn't allowed to raise the open-circuit voltage, V = kT ln(J/J₀ + 1)/q. The efficiency is the greatest power on the diode's curve, J × V × the fill factor, over the sunlight's. All the sunlight above the gap would give 0.6 mA/cm² and 1.7%, which is Shockley and Queisser's limit. Defects, reflection and transport are left out.

| Thickness (nm) | J (mA/cm²) | Share of the light above the gap (%) | V (V) | Fill factor | Efficiency (%) |
| --- | --- | --- | --- | --- | --- |
| 50 | 0.02 | 3 | 2.899 | 0.949 | 0.0 |
| 100 | 0.03 | 5 | 2.916 | 0.950 | 0.1 |
| 200 | 0.06 | 10 | 2.931 | 0.950 | 0.2 |
| 500 | 0.12 | 19 | 2.949 | 0.950 | 0.3 |
| 1000 | 0.17 | 29 | 2.960 | 0.950 | 0.5 |
| 2000 | 0.22 | 38 | 2.967 | 0.950 | 0.6 |
| 5000 | 0.29 | 48 | 2.973 | 0.950 | 0.8 |

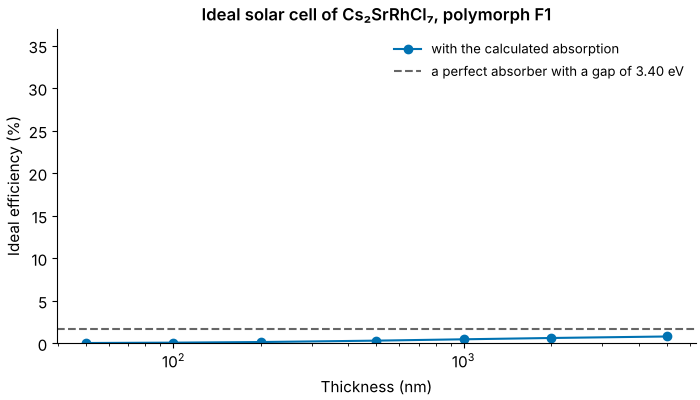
An ideal solar cell's efficiency against the film's thickness, with two passes of the light and a perfect absorber's dark current.

#### Error bars

Each value was found again from the coarser mesh's spectrum, and with the gap raised by its own error bar. Its error bar is the root of the sum of the two changes' squares. That covers the sampling of the Brillouin zone alone, and not along a₂ and a₃, where both meshes have the same count. The last column has each value with r²SCAN+rVV10's own gap, and so shows how much it hangs on the functional. Neither covers excitons, local fields or the lattice's motion.

|  | Finer mesh | Coarser mesh | Gap raised by its error bar | ± | With no shift |
| --- | --- | --- | --- | --- | --- |
| Mean electronic permittivity after the shift | 3.116 | 3.122 | 3.094 | 0.022 | 3.511 |
| Least principal permittivity | 3.084 | 3.100 | 3.063 | 0.026 | 3.467 |
| Greatest principal permittivity | 3.132 | 3.134 | 3.110 | 0.022 | 3.537 |
| Mean index at 589 nm | 1.8017 | 1.8036 | 1.7940 | 0.0079 | – |
| Birefringence at 589 nm without local fields | 0.0165 | 0.0117 | 0.0161 | 0.0049 | – |
| Abbe number | 28.6 | 28.6 | 29.9 | 1.2 | – |
| Energy at which absorption first reaches 1 per µm (eV) | 3.838 | 3.830 | 3.933 | 0.095 | 2.509 |
| Absorption 0.5 eV above the least direct gap (1/µm) | 1.24 | 1.12 | 1.27 | 0.12 | 0.74 |
| Absorption 1 eV above the least direct gap (1/µm) | 0.56 | 0.55 | 0.57 | 0.02 | 0.36 |
| Ideal solar efficiency of a 500 nm film (%) | 0.32 | 0.34 | 0.16 | 0.16 | 8.44 |
| Ideal solar efficiency of a 2 µm film (%) | 0.63 | 0.67 | 0.36 | 0.28 | 14.77 |
| Solar limit of a perfect absorber with the same gap (%) | 1.69 | 1.69 | 1.26 | 0.43 | 24.72 |
| Reflectance at 589 nm (%) | 8.19 | 8.22 | 8.08 | 0.11 | 10.64 |

The error bar of HSE06's gaps is the 0.1006 eV between its two meshes, and covers the mesh alone.

#### Limits

The shift rests on HSE06. Another hybrid can give another gap, which the error bars don't cover.

The exciton's radius is too small for the hydrogen model, so its binding is only a rough size.

Local fields differ between the axes, so they can change the birefringence by far more than its error bar here. A self-consistent response to a field includes them, and this spectrum doesn't.



Further known sources of error: the limited number of empty bands.

## Carrier masses of Cs2SrRhCl7 (F1)

The bands are VASP's, in r²SCAN, with a Hubbard U where the polymorph has one.

The values are those of state F1-1, which stands for the polymorph.

### The bands

The cell, in Å, is the one relaxed in r²SCAN+rVV10, with 44 atoms. Tensors below are in its Cartesian frame, directions in square brackets are the nearest short multiples of its vectors, within 8°, and k-points are fractions of its reciprocal vectors.

```
   -7.2749     0.0000     0.0000
    0.0000     0.0000   -12.8733
    0.0000   -13.9794     0.0000
```

The density was found in r²SCAN without spin–orbit coupling, in VASP, with plane waves to 500 eV on a 4×2×2 mesh. rVV10, which serves the forces, is left out.

VASP printed these iterations, with the energy, its change and the residuals:

```
       N       E                     dE             d eps       ncg     rms          rms(c)
DAV:   1    -0.641548179634E+03   -0.64155E+03   -0.10071E+01  6855   0.917E+00    0.175E+01
DAV:   2    -0.641529327025E+03    0.18853E-01   -0.54935E-01  8400   0.319E+00    0.943E+00
DAV:   3    -0.641529700730E+03   -0.37371E-03   -0.24752E-01  8550   0.219E+00    0.132E+00
DAV:   4    -0.641517476797E+03    0.12224E-01   -0.75847E-02  8550   0.144E+00    0.685E-01
DAV:   5    -0.641517149698E+03    0.32710E-03   -0.10666E-02  8190   0.333E-01    0.540E-01
DAV:   6    -0.641517156455E+03   -0.67570E-05   -0.17582E-03  9120   0.108E-01    0.303E-01
DAV:   7    -0.641517140343E+03    0.16112E-04   -0.81639E-05  4530   0.551E-02    0.976E-02
DAV:   8    -0.641517144518E+03   -0.41752E-05   -0.23854E-04  5655   0.563E-02    0.246E-02
DAV:   9    -0.641517148747E+03   -0.42290E-05   -0.69764E-05  4155   0.385E-02
   1 F= -.64151715E+03 E0= -.64151715E+03  d E =-.140640E-12
```

Transport needs the bands' slopes within a few kT of each edge, which a uniform mesh smooths over where a valley is narrow. So the levels were found on a 6×4×4 mesh, and its spacing was then halved, up to three times, wherever a band bends sharply near an edge. That gave 53 distinct k-points, 36 of them on the uniform mesh. 17 valence and 8 conduction bands come within 1.2 eV of the edges, and BoltzTraP2 fitted each by a Fourier series that reaches 103 Å in real space. The density, the levels and the fit took 2270 s on 60 CPUs (Intel Xeon).

These are the levels in eV that VASP returned at those k-points, beginning with the nearest to either edge. V1 is the highest valence level and C1 the lowest conduction level.

| k | V3 | V2 | V1 | C1 | C2 | C3 |
| --- | --- | --- | --- | --- | --- | --- |
| (0.5, 0, 0) | 1.2105 | 1.2170 | 1.4173 | 3.3479 | 3.4247 | 3.4548 |
| (0.5, 0, 0.25) | 1.2073 | 1.2112 | 1.4174 | 3.3515 | 3.4217 | 3.4498 |
| (0.5, 0, 0.5) | 1.1949 | 1.2023 | 1.4174 | 3.3555 | 3.4188 | 3.4443 |
| (0.5, 0.25, 0) | 1.2117 | 1.2314 | 1.3915 | 3.3622 | 3.4375 | 3.4986 |
| (0.5, 0.25, 0.25) | 1.2024 | 1.2295 | 1.3916 | 3.3648 | 3.4341 | 3.4959 |
| (0.5, 0.25, 0.5) | 1.1925 | 1.2269 | 1.3917 | 3.3676 | 3.4303 | 3.4933 |
| (0.333, 0, 0.5) | 1.1989 | 1.2039 | 1.3886 | 3.4179 | 3.4954 | 3.4990 |
| (0.333, 0, 0.25) | 1.2089 | 1.2114 | 1.3883 | 3.4151 | 3.4992 | 3.5029 |
| (0.333, 0, 0) | 1.2143 | 1.2177 | 1.3880 | 3.4124 | 3.5037 | 3.5063 |
| (0.5, 0.375, 0) | 1.2045 | 1.2696 | 1.3599 | 3.3785 | 3.4191 | 3.5765 |
| (0.5, 0.375, 0.125) | 1.2022 | 1.2697 | 1.3599 | 3.3789 | 3.4186 | 3.5759 |
| (0.5, 0.375, 0.25) | 1.1962 | 1.2698 | 1.3601 | 3.3799 | 3.4173 | 3.5744 |
| (0.5, 0.375, 0.375) | 1.1892 | 1.2699 | 1.3603 | 3.3809 | 3.4159 | 3.5729 |
| (0.5, 0.375, 0.5) | 1.1858 | 1.2700 | 1.3603 | 3.3814 | 3.4153 | 3.5723 |
| (0.417, 0.375, 0) | 1.2053 | 1.2647 | 1.3530 | 3.3946 | 3.4340 | 3.5911 |
| (0.417, 0.375, 0.125) | 1.2031 | 1.2647 | 1.3531 | 3.3950 | 3.4335 | 3.5903 |
| (0.417, 0.375, 0.25) | 1.1972 | 1.2648 | 1.3533 | 3.3959 | 3.4323 | 3.5884 |
| (0.417, 0.375, 0.375) | 1.1901 | 1.2649 | 1.3535 | 3.3969 | 3.4310 | 3.5866 |
| (0.417, 0.375, 0.5) | 1.1865 | 1.2649 | 1.3536 | 3.3974 | 3.4304 | 3.5859 |
| (0.5, 0.5, 0.5) | 1.1795 | 1.3182 | 1.3182 | 3.3981 | 3.3981 | 3.6545 |
| (0.5, 0.5, 0.375) | 1.1819 | 1.3181 | 1.3181 | 3.3981 | 3.3981 | 3.6546 |
| (0.5, 0.5, 0.25) | 1.1871 | 1.3179 | 1.3179 | 3.3982 | 3.3982 | 3.6550 |
| (0.5, 0.5, 0.125) | 1.1918 | 1.3176 | 1.3176 | 3.3983 | 3.3983 | 3.6553 |
| (0.5, 0.5, 0) | 1.1936 | 1.3174 | 1.3174 | 3.3984 | 3.3984 | 3.6555 |
| (0.333, 0.25, 0.5) | 1.1958 | 1.2165 | 1.3642 | 3.4291 | 3.4863 | 3.5581 |
| (0.333, 0.25, 0.25) | 1.2033 | 1.2209 | 1.3638 | 3.4270 | 3.4887 | 3.5623 |
| (0.333, 0.25, 0) | 1.2109 | 1.2240 | 1.3634 | 3.4251 | 3.4910 | 3.5670 |
| (0.417, 0.5, 0.375) | 1.1841 | 1.3120 | 1.3120 | 3.4137 | 3.4137 | 3.6594 |
| (0.417, 0.5, 0.5) | 1.1813 | 1.3121 | 1.3121 | 3.4137 | 3.4137 | 3.6589 |
| (0.417, 0.5, 0.125) | 1.1953 | 1.3114 | 1.3114 | 3.4138 | 3.4138 | 3.6614 |
| (0.417, 0.5, 0.25) | 1.1901 | 1.3117 | 1.3117 | 3.4138 | 3.4138 | 3.6603 |
| (0.417, 0.5, 0) | 1.1973 | 1.3112 | 1.3112 | 3.4139 | 3.4139 | 3.6618 |
| (0.167, 0, 0.5) | 1.2107 | 1.2247 | 1.3222 | 3.5230 | 3.5740 | 3.6169 |
| (0.167, 0, 0.25) | 1.2143 | 1.2269 | 1.3214 | 3.5311 | 3.5637 | 3.6238 |
| (0.167, 0, 0) | 1.2227 | 1.2272 | 1.3205 | 3.5429 | 3.5515 | 3.6304 |
| (0.333, 0.5, 0) | 1.2037 | 1.2938 | 1.2938 | 3.4568 | 3.4568 | 3.6694 |
| (0.333, 0.5, 0.25) | 1.1965 | 1.2943 | 1.2943 | 3.4569 | 3.4569 | 3.6645 |
| (0.333, 0.5, 0.5) | 1.1867 | 1.2949 | 1.2949 | 3.4570 | 3.4570 | 3.6599 |
| (0.167, 0.25, 0.5) | 1.2165 | 1.2227 | 1.3013 | 3.5426 | 3.5873 | 3.6066 |
| (0.167, 0.25, 0.25) | 1.2200 | 1.2261 | 1.3005 | 3.5494 | 3.5752 | 3.6183 |
| (0.167, 0.25, 0) | 1.2261 | 1.2263 | 1.2997 | 3.5601 | 3.5635 | 3.6258 |
| (0, 0, 0.5) | 1.2199 | 1.2513 | 1.2833 | 3.4919 | 3.6314 | 3.6406 |
| (0, 0, 0.25) | 1.2198 | 1.2505 | 1.2823 | 3.4966 | 3.6312 | 3.6587 |
| (0, 0, 0) | 1.2292 | 1.2467 | 1.2812 | 3.5007 | 3.6311 | 3.6906 |
| (0, 0.25, 0.5) | 1.2274 | 1.2481 | 1.2647 | 3.5195 | 3.6257 | 3.6401 |
| (0, 0.25, 0.25) | 1.2285 | 1.2478 | 1.2641 | 3.5255 | 3.6400 | 3.6415 |
| (0, 0.25, 0) | 1.2336 | 1.2452 | 1.2636 | 3.5312 | 3.6398 | 3.6648 |
| (0.167, 0.5, 0.5) | 1.2104 | 1.2468 | 1.2468 | 3.5787 | 3.5787 | 3.6195 |
| (0.167, 0.5, 0.25) | 1.2151 | 1.2467 | 1.2467 | 3.5777 | 3.5777 | 3.6303 |
| (0.167, 0.5, 0) | 1.2188 | 1.2466 | 1.2466 | 3.5770 | 3.5770 | 3.6421 |
| (0, 0.5, 0) | 1.2139 | 1.2405 | 1.2405 | 3.6002 | 3.6002 | 3.6608 |
| (0, 0.5, 0.25) | 1.2129 | 1.2399 | 1.2399 | 3.5889 | 3.5889 | 3.6609 |
| (0, 0.5, 0.5) | 1.2120 | 1.2393 | 1.2393 | 3.5788 | 3.5788 | 3.6609 |

BoltzTraP2 returned 1.4174 eV for the valence band's top and 3.3480 eV for the conduction band's bottom. Their difference is a gap of 1.931 eV, against 2.009 eV in the run that relaxed the cell, which had rVV10 and other settings. A semilocal gap is too narrow, and a hybrid functional widens it by mixing in exact exchange. In separate runs in our DFT code, the dielectric-dependent hybrid of r²SCAN made this state's gap 3.210 eV wider than r²SCAN did, so for transport the two sides were moved that much further apart. That matters only for carriers that heat excites across it, and leaves the masses as they are.

A series can swing between its points, so 20 further k-points beside the edges were calculated and kept out of the fit:

| k | V1 calculated | V1 fitted | C1 calculated | C1 fitted |
| --- | --- | --- | --- | --- |
| (−0.495, −0.018, −0.011) | 1.4172 | 1.4171 | 3.3481 | 3.3481 |
| (0.474, −0.013, 0.028) | 1.4165 | 1.4167 | 3.3497 | 3.3492 |
| (0.484, 0.048, −0.071) | 1.4161 | 1.4156 | 3.3494 | 3.3494 |
| (0.432, 0.088, 0.057) | 1.4090 | 1.4103 | 3.3614 | 3.3589 |
| (−0.495, −0.018, 0.239) | 1.4172 | 1.4172 | 3.3513 | 3.3514 |
| (0.474, −0.013, 0.278) | 1.4165 | 1.4169 | 3.3539 | 3.3536 |
| (0.484, 0.048, 0.179) | 1.4161 | 1.4157 | 3.3511 | 3.3510 |
| (0.432, 0.088, 0.307) | 1.4091 | 1.4104 | 3.3657 | 3.3640 |
| (−0.495, −0.018, 0.489) | 1.4172 | 1.4172 | 3.3556 | 3.3556 |
| (0.474, −0.013, −0.472) | 1.4166 | 1.4169 | 3.3571 | 3.3569 |
| (0.484, 0.048, 0.429) | 1.4162 | 1.4157 | 3.3562 | 3.3563 |
| (0.432, 0.088, −0.443) | 1.4091 | 1.4105 | 3.3679 | 3.3665 |
| (−0.495, 0.232, −0.011) | 1.3950 | 1.3939 | 3.3604 | 3.3608 |
| (0.474, 0.237, 0.028) | 1.3934 | 1.3940 | 3.3625 | 3.3620 |
| (0.484, 0.298, −0.071) | 1.3806 | 1.3844 | 3.3687 | 3.3670 |
| (0.432, 0.338, 0.057) | 1.3657 | 1.3707 | 3.3843 | 3.3821 |
| (−0.495, 0.232, 0.239) | 1.3951 | 1.3940 | 3.3629 | 3.3633 |
| (0.474, 0.237, 0.278) | 1.3935 | 1.3941 | 3.3656 | 3.3653 |
| (0.484, 0.298, 0.179) | 1.3806 | 1.3845 | 3.3697 | 3.3681 |
| (0.432, 0.338, 0.307) | 1.3660 | 1.3710 | 3.3865 | 3.3845 |

Over all the bands, weighted by how near each level is to its edge, the root mean square miss is 1.8 meV. The series doesn't overshoot the calculated edges.

### Valleys and band edges

A valley is a minimum of a band's distance from the gap. Minima with a barrier of under 15 meV between them count as one valley, which is placed at a point of symmetry if it holds one, and its depth is that of its lowest point. These lie within 0.3 eV of their edge. Copies are those that symmetry makes, less any that are joined in that way, and more copies or bands hold more carriers at the same energy.

| Carriers | k | Depth (eV) | Copies | Bands |
| --- | --- | --- | --- | --- |
| holes | (0.5, 0, 0.5) | 0.000 | 1 | 1 |
| holes | (0.5, 0.5, 0.5) | 0.099 | 1 | 1 |
| holes | (0, 0, 0) | 0.183 | 1 | 1 |
| holes | (0, 0, 0) | 0.199 | 1 | 2 |
| holes | (0.5, 0.5, 0) | 0.231 | 1 | 2 |
| holes | (0, 0.5, 0) | 0.276 | 1 | 1 |
| electrons | (0.5, 0, 0) | 0.000 | 1 | 1 |
| electrons | (0.5, 0.5, 0.5) | 0.050 | 1 | 1 |
| electrons | (0.5, 0, 0.5) | 0.096 | 1 | 1 |
| electrons | (0, 0, 0.5) | 0.144 | 1 | 1 |
| electrons | (0.229, 0, 0.5) | 0.264 | 2 | 1 |

The highest valence band is 0.18 eV wide among the calculated points, and the lowest conduction band 0.25 eV.

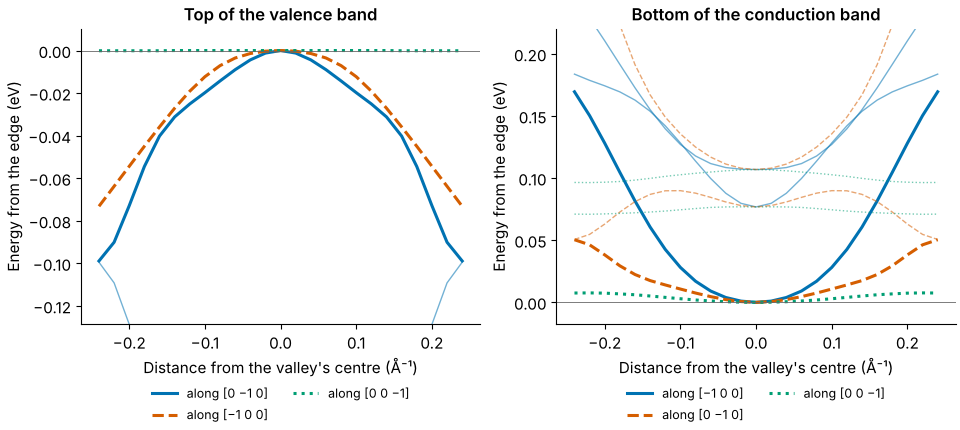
The interpolated bands of Cs2SrRhCl7 (F1) near each edge, in r²SCAN, along the three principal axes of that side's conductivity. Thick lines are the band at the edge, and thin ones any of the next three that come into view. The two panels have their own scales.

The band at the holes' edge, in eV from that edge, through k = (0.5, 0, 0.5):

| Distance (Å⁻¹) | Along [0 −1 0] | Along [−1 0 0] | Along [0 0 −1] |
| --- | --- | --- | --- |
| −0.24 | −0.0989 | −0.0732 | −0.0001 |
| −0.22 | −0.0901 | −0.0638 | −0.0001 |
| −0.20 | −0.0729 | −0.0544 | −0.0001 |
| −0.18 | −0.0545 | −0.0450 | −0.0001 |
| −0.16 | −0.0402 | −0.0359 | −0.0001 |
| −0.14 | −0.0312 | −0.0271 | 0.0000 |
| −0.12 | −0.0251 | −0.0191 | 0.0000 |
| −0.10 | −0.0198 | −0.0123 | 0.0000 |
| −0.08 | −0.0143 | −0.0071 | 0.0000 |
| −0.06 | −0.0090 | −0.0035 | 0.0000 |
| −0.04 | −0.0044 | −0.0014 | 0.0000 |
| −0.02 | −0.0012 | −0.0003 | 0.0000 |
| 0.00 | 0.0000 | 0.0000 | 0.0000 |
| 0.02 | −0.0012 | −0.0003 | 0.0000 |
| 0.04 | −0.0044 | −0.0014 | 0.0000 |
| 0.06 | −0.0090 | −0.0035 | 0.0000 |
| 0.08 | −0.0143 | −0.0071 | 0.0000 |
| 0.10 | −0.0198 | −0.0123 | 0.0000 |
| 0.12 | −0.0251 | −0.0191 | 0.0000 |
| 0.14 | −0.0312 | −0.0271 | 0.0000 |
| 0.16 | −0.0402 | −0.0359 | −0.0001 |
| 0.18 | −0.0545 | −0.0450 | −0.0001 |
| 0.20 | −0.0729 | −0.0544 | −0.0001 |
| 0.22 | −0.0901 | −0.0638 | −0.0001 |
| 0.24 | −0.0989 | −0.0732 | −0.0001 |

Its rise is its mean move away from the gap at ±0.04 Å⁻¹, and a parabola has m/mₑ = 3.81 eV Å² × k² over that rise. These masses are the fitted series' at this one point, and the next section's average over all the warm carriers. A rise that is smaller than the fit's miss of 1.8 meV gives only a rough one.

| Along | Rise (meV) | Mass (mₑ) |
| --- | --- | --- |
| [0 −1 0] | 4.40 | 1.4 |
| [−1 0 0] | 1.40 | 4.4 |
| [0 0 −1] | 0.00 | flat |

The band at the electrons' edge, in eV from that edge, through k = (0.5, 0, 0):

| Distance (Å⁻¹) | Along [−1 0 0] | Along [0 −1 0] | Along [0 0 −1] |
| --- | --- | --- | --- |
| −0.24 | 0.1694 | 0.0503 | 0.0074 |
| −0.22 | 0.1502 | 0.0462 | 0.0075 |
| −0.20 | 0.1280 | 0.0381 | 0.0073 |
| −0.18 | 0.1045 | 0.0293 | 0.0067 |
| −0.16 | 0.0815 | 0.0223 | 0.0060 |
| −0.14 | 0.0605 | 0.0174 | 0.0050 |
| −0.12 | 0.0425 | 0.0139 | 0.0039 |
| −0.10 | 0.0280 | 0.0106 | 0.0028 |
| −0.08 | 0.0169 | 0.0074 | 0.0018 |
| −0.06 | 0.0090 | 0.0045 | 0.0010 |
| −0.04 | 0.0038 | 0.0021 | 0.0004 |
| −0.02 | 0.0009 | 0.0005 | 0.0000 |
| 0.00 | −0.0001 | −0.0001 | −0.0001 |
| 0.02 | 0.0009 | 0.0005 | 0.0000 |
| 0.04 | 0.0038 | 0.0021 | 0.0004 |
| 0.06 | 0.0090 | 0.0045 | 0.0010 |
| 0.08 | 0.0169 | 0.0074 | 0.0018 |
| 0.10 | 0.0280 | 0.0106 | 0.0028 |
| 0.12 | 0.0425 | 0.0139 | 0.0039 |
| 0.14 | 0.0605 | 0.0174 | 0.0050 |
| 0.16 | 0.0815 | 0.0223 | 0.0060 |
| 0.18 | 0.1045 | 0.0293 | 0.0067 |
| 0.20 | 0.1280 | 0.0381 | 0.0073 |
| 0.22 | 0.1502 | 0.0462 | 0.0075 |
| 0.24 | 0.1694 | 0.0503 | 0.0074 |

Its rises and masses are found in the same way. A rise that is smaller than the fit's miss gives only a rough mass.

| Along | Rise (meV) | Mass (mₑ) |
| --- | --- | --- |
| [−1 0 0] | 3.90 | 1.6 |
| [0 −1 0] | 2.20 | 2.8 |
| [0 0 −1] | 0.50 | 12 |

### Effective masses

The mass that counts for conduction averages over every valley and band that the carriers occupy. With one time τ between collisions, σ = ne²τ/m, so the calculated σ/τ and n give the tensor 1/m without any knowledge of τ.

For holes at 300 K, BoltzTraP2 returned these densities and conductivities, with σ/τ in 10¹⁶ S/(m s):

| Fermi level into the band (eV) | Holes per cm³ | xx | xy | xz | yy | yz | zz |
| --- | --- | --- | --- | --- | --- | --- | --- |
| −0.250 | 1.29×10¹⁶ | 0.0124 | 0.0000 | 0.0000 | 0.0000 | 0.0000 | 0.0166 |
| −0.230 | 2.80×10¹⁶ | 0.0269 | 0.0000 | 0.0000 | 0.0000 | 0.0000 | 0.0360 |
| −0.210 | 6.06×10¹⁶ | 0.0582 | 0.0000 | 0.0000 | 0.0000 | 0.0000 | 0.0781 |
| −0.190 | 1.31×10¹⁷ | 0.1261 | 0.0000 | 0.0000 | 0.0001 | 0.0000 | 0.1694 |
| −0.170 | 2.85×10¹⁷ | 0.2733 | 0.0000 | 0.0000 | 0.0002 | 0.0000 | 0.3670 |
| −0.150 | 6.17×10¹⁷ | 0.5919 | 0.0000 | 0.0000 | 0.0005 | 0.0000 | 0.7949 |
| −0.130 | 1.33×10¹⁸ | 1.2807 | 0.0000 | 0.0000 | 0.0011 | 0.0000 | 1.7203 |
| −0.110 | 2.88×10¹⁸ | 2.7648 | 0.0000 | 0.0000 | 0.0023 | 0.0000 | 3.7155 |
| −0.090 | 6.20×10¹⁸ | 5.9407 | 0.0000 | 0.0000 | 0.0049 | 0.0000 | 7.9921 |
| −0.070 | 1.32×10¹⁹ | 12.6391 | 0.0000 | 0.0000 | 0.0105 | 0.0000 | 17.0430 |
| −0.050 | 2.76×10¹⁹ | 26.3514 | 0.0000 | 0.0000 | 0.0221 | 0.0000 | 35.7115 |
| −0.030 | 5.58×10¹⁹ | 52.8329 | 0.0000 | 0.0000 | 0.0449 | 0.0000 | 72.3733 |

Between those rows, the 1.0×10¹⁷ holes per cm³ of a net doping of 10¹⁷ have this σ/τ, in the same unit:

```
    0.095993     0.000000     0.000000
    0.000000     0.000079     0.000000
    0.000000     0.000000     0.128888
```

Dividing by ne²/mₑ = 0.2818, also in that unit, gives 1/m in 1/mₑ:

```
    0.34065     0.00000     0.00000
    0.00000     0.00028     0.00000
    0.00000     0.00000     0.45738
```

Its principal masses are 2.2 along [0 −1 0], 2.9 along [−1 0 0] and over 30 along [0 0 −1]. The conductivity mass of grains side by side is their harmonic mean, 3.76 mₑ. The Fermi level lies 0.197 eV from the edge, inside the gap, where one parabolic band of free electrons would hold 1.23×10¹⁶ per cm³. The density-of-states mass is therefore (1.00×10¹⁷/1.23×10¹⁶)^(2/3) = 4.05 mₑ.

With four different tenths of the k-points left out of the fit, though never the two at the edges, the conductivity mass is 3.778, 3.725, 3.667 and 3.756. Its largest change, 0.091 mₑ, is taken as the error from the sampling.

For electrons at 300 K, BoltzTraP2 returned these densities and conductivities, with σ/τ in 10¹⁶ S/(m s):

| Fermi level into the band (eV) | Electrons per cm³ | xx | xy | xz | yy | yz | zz |
| --- | --- | --- | --- | --- | --- | --- | --- |
| −0.250 | 1.11×10¹⁶ | 0.0244 | 0.0000 | 0.0000 | 0.0002 | 0.0000 | 0.0062 |
| −0.230 | 2.40×10¹⁶ | 0.0528 | 0.0000 | 0.0000 | 0.0004 | 0.0000 | 0.0134 |
| −0.210 | 5.21×10¹⁶ | 0.1145 | 0.0000 | 0.0000 | 0.0008 | 0.0000 | 0.0290 |
| −0.190 | 1.13×10¹⁷ | 0.2481 | 0.0000 | 0.0000 | 0.0017 | 0.0000 | 0.0628 |
| −0.170 | 2.45×10¹⁷ | 0.5377 | 0.0000 | 0.0000 | 0.0036 | 0.0000 | 0.1362 |
| −0.150 | 5.30×10¹⁷ | 1.1648 | 0.0000 | 0.0000 | 0.0079 | 0.0000 | 0.2949 |
| −0.130 | 1.15×10¹⁸ | 2.5212 | 0.0000 | 0.0000 | 0.0171 | 0.0000 | 0.6383 |
| −0.110 | 2.48×10¹⁸ | 5.4483 | 0.0000 | 0.0000 | 0.0367 | 0.0000 | 1.3785 |
| −0.090 | 5.33×10¹⁸ | 11.7325 | 0.0000 | 0.0000 | 0.0783 | 0.0000 | 2.9650 |
| −0.070 | 1.14×10¹⁹ | 25.0781 | 0.0000 | 0.0000 | 0.1643 | 0.0000 | 6.3217 |
| −0.050 | 2.40×10¹⁹ | 52.7944 | 0.0000 | 0.0000 | 0.3325 | 0.0000 | 13.2383 |
| −0.030 | 4.89×10¹⁹ | 107.9170 | 0.0000 | 0.0000 | 0.6299 | 0.0000 | 26.7744 |
| −0.010 | 9.49×10¹⁹ | 209.5400 | 0.0000 | 0.0000 | 1.0706 | 0.0000 | 50.9526 |

Between those rows, the 1.0×10¹⁷ electrons per cm³ of a net doping of 10¹⁷ have this σ/τ, in the same unit:

```
    0.219857     0.000000     0.000000
    0.000000     0.001491     0.000000
    0.000000     0.000000     0.055674
```

Dividing by ne²/mₑ = 0.2818, also in that unit, gives 1/m in 1/mₑ:

```
    0.78020     0.00000     0.00000
    0.00000     0.00529     0.00000
    0.00000     0.00000     0.19757
```

Its principal masses are 1.3 along [−1 0 0], 5.1 along [0 −1 0] and over 30 along [0 0 −1]. The conductivity mass of grains side by side is their harmonic mean, 3.05 mₑ. The Fermi level lies 0.193 eV from the edge, inside the gap, where one parabolic band of free electrons would hold 1.43×10¹⁶ per cm³. The density-of-states mass is therefore (1.00×10¹⁷/1.43×10¹⁶)^(2/3) = 3.66 mₑ.

With four different tenths of the k-points left out of the fit, though never the two at the edges, the conductivity mass is 3.051, 3.046, 2.981 and 3.049. Its largest change, 0.070 mₑ, is taken as the error from the sampling. BoltzTraP2's four fits and sums, for both carriers, took 11 s on 4 CPUs (AMD EPYC).

Hotter carriers reach further from the edge, where a band is no longer a parabola and other valleys begin:

| Carriers | T (K) | Lightest | Middle | Heaviest | Conductivity mass | Density-of-states mass |
| --- | --- | --- | --- | --- | --- | --- |
| holes | 300 | 2.19 | 2.94 | over 30 | 3.76 | 4.05 |
| holes | 600 | 3.19 | 5.36 | over 30 | 5.98 | 3.85 |
| holes | 900 | 5.49 | 10.4 | over 30 | 10.7 | 4.23 |
| electrons | 300 | 1.28 | 5.06 | over 30 | 3.05 | 3.66 |
| electrons | 600 | 1.57 | 6.04 | over 30 | 3.72 | 3.40 |
| electrons | 900 | 2.13 | 6.80 | over 30 | 4.85 | 3.33 |

### The undoped crystal

A band holds carriers as N = 2(m kT/2πħ²)^(3/2) levels at its edge would, with m the density-of-states mass above. Heat then excites nᵢ = √(N_c N_v) exp(−E_g/2kT) of each kind. The gap is 1.931 + 3.210 = 5.141 eV, with the correction from the dielectric-dependent hybrid of r²SCAN, and is kept at its value for atoms at rest. Hybrids differ in how much exact exchange they mix in, and so in the gap. In the calculation of this polymorph's optics, HSE06 widens it by 3.403 − 1.914 = 1.489 eV. That would multiply nᵢ at 300 K by exp((3.210 − 1.489) eV/2kT), which is about 2.9×10¹⁴, and shows how uncertain nᵢ is.

| T (K) | N_c (per cm³) | N_v (per cm³) | E_g/2kT | nᵢ (per cm³) | Fermi level above the valence top (eV) |
| --- | --- | --- | --- | --- | --- |
| 300 | 1.76×10²⁰ | 2.04×10²⁰ | 99.42 | 1.25×10⁻²³ | 2.572 |
| 600 | 4.46×10²⁰ | 5.35×10²⁰ | 49.71 | 0.126 | 2.575 |
| 900 | 7.94×10²⁰ | 1.13×10²¹ | 33.14 | 3.84×10⁶ | 2.584 |

### Limits

A mass's error bar is its largest change when a tenth of the k-points is left out of the fit. That covers the sampling alone, and not the functional or the model. Two of the holes' bands meet within 0.1 eV of the edge. The series rounds such a crossing, which can move the mass by more than its error bar. Two of the electrons' bands meet within 0.1 eV of the edge. The series rounds such a crossing, which can move the mass by more than its error bar. Spin–orbit coupling is left out of F1-1, though heavy elements make up much of a band edge in the run that relaxed the cell, so that side's mass is uncertain. No Boltzmann mobility is given for holes. The holes' conductivity mass is over 3 electron masses, so they would go only about an atomic spacing between collisions, and band transport doesn't describe them. No Boltzmann mobility is given for electrons. The electrons' conductivity mass is over 3 electron masses, so they would go only about an atomic spacing between collisions, and band transport doesn't describe them. Whether the crystal can be doped is a question for its defects.
